# Simulated properties of KRbTlV3Cl9, polymorph F1 (part 1 of 7)

The nominal charges in KRbTlV3Cl9 are K +1, Rb +1, Tl +1, V +2 and Cl -1. A structure search gave the polymorphs and their orderings their names. “The learned potential” is the interatomic potential of that search. PET-MAD and PET-OMat are open learned potentials, and are named wherever they're used. Our DFT code, like VASP, is a plane-wave DFT code. r²SCAN+EpsX is a hybrid whose share of exact exchange is set by the crystal's calculated ε∞. These logs supplement a report on the compound, whose other calculations supply the inputs that aren't derived here.

F1-1996, an ordering of polymorph F1, as relaxed in r²SCAN+rVV10 with no U, in fractional coordinates:
P1; a 9.261, b 13.255, c 14.188, α 65.6, β 77.0, γ 71.6
Rb 0.225 0.089 0.975
K 0.281 0.415 0.031
Rb 0.380 0.591 0.631
K 0.111 0.917 0.360
Rb 0.052 0.587 0.301
K 0.778 0.916 0.027
Rb 0.621 0.411 0.369
K 0.720 0.586 0.970
Tl 0.442 0.913 0.694
Tl 0.892 0.086 0.642
Tl 0.946 0.415 0.698
Tl 0.559 0.088 0.307
V 0.055 0.751 0.808
V 0.610 0.253 0.859
V 0.225 0.749 0.974
V 0.442 0.249 0.694
V 0.724 0.754 0.473
V 0.276 0.248 0.527
V 0.888 0.753 0.641
V 0.113 0.247 0.359
V 0.393 0.749 0.141
V 0.945 0.249 0.193
V 0.560 0.752 0.306
V 0.777 0.251 0.026
Cl 0.328 0.666 0.838
Cl 0.781 0.835 0.778
Cl 0.336 0.336 0.829
Cl 0.005 0.666 0.000
Cl 0.024 0.587 0.780
Cl 0.638 0.418 0.889
Cl 0.083 0.916 0.837
Cl 0.104 0.838 0.615
Cl 0.883 0.168 0.890
Cl 0.584 0.085 0.834
Cl 0.559 0.169 0.052
Cl 0.660 0.334 0.666
Cl 0.998 0.671 0.504
Cl 0.450 0.838 0.440
Cl 0.002 0.331 0.496
Cl 0.672 0.669 0.665
Cl 0.699 0.588 0.446
Cl 0.302 0.413 0.555
Cl 0.751 0.919 0.501
Cl 0.774 0.838 0.279
Cl 0.550 0.164 0.560
Cl 0.250 0.082 0.499
Cl 0.225 0.165 0.720
Cl 0.329 0.331 0.335
Cl 0.667 0.667 0.170
Cl 0.118 0.833 0.110
Cl 0.672 0.334 0.163
Cl 0.341 0.669 0.333
Cl 0.365 0.583 0.111
Cl 0.976 0.413 0.220
Cl 0.421 0.915 0.167
Cl 0.444 0.831 0.948
Cl 0.219 0.165 0.222
Cl 0.917 0.084 0.166
Cl 0.897 0.163 0.386
Cl 0.994 0.336 0.001
K has 9 Cl at 3.22–3.50 Å; Rb has 9 Cl at 3.23–3.50 Å; Tl has 9 Cl at 3.22–3.49 Å; V has 6 Cl at 2.46–2.50 Å.
By those neighbours, the K polyhedra share corners and edges with one another and form sheets; the Rb polyhedra share corners and edges with one another and form sheets; the Tl polyhedra share corners and edges with one another and form sheets; the V polyhedra share faces with one another and form chains. All the bonds between cations and anions together form a three-dimensional network.

A calculation below may use another cell or other axes, or relax the structure again.

## Magnetism of KRbTlV3Cl9, polymorph F1

These runs look for the magnetic ground state. They fix a Hubbard U, try several fillings of the open shells, and go on to compare spin orders where there are any to compare.

Starting structure, polymorph F1 (a further ordering), as r²SCAN+rVV10 relaxed it
atoms  volume (Å³ an atom)
30     24.958

Our DFT code, linear response in r²SCAN+U, polymorph F1, in a first state, with U in = V 4.0 eV, cell repeated 2×1×1
Crystal: 60 atoms, lattice volume = 1497.486 Å³
V (atom 20 and its equivalents): n₀ = 3.5682, χ₀ = -0.1140 eV⁻¹, χ = -0.0798 eV⁻¹, U = 3.764 eV
V (atom 21 and its equivalents): n₀ = 3.5654, χ₀ = -0.1127 eV⁻¹, χ = -0.0795 eV⁻¹, U = 3.705 eV
V (atom 22 and its equivalents): n₀ = 3.5707, χ₀ = -0.1143 eV⁻¹, χ = -0.0800 eV⁻¹, U = 3.761 eV
V (atom 23 and its equivalents): n₀ = 3.5683, χ₀ = -0.1139 eV⁻¹, χ = -0.0797 eV⁻¹, U = 3.763 eV
V (atom 24 and its equivalents): n₀ = 3.5671, χ₀ = -0.1139 eV⁻¹, χ = -0.0798 eV⁻¹, U = 3.754 eV
V (atom 25 and its equivalents): n₀ = 3.5705, χ₀ = -0.1136 eV⁻¹, χ = -0.0799 eV⁻¹, U = 3.719 eV

Our DFT code, linear response in r²SCAN+U, polymorph F1, in the lowest state of the search below, with U in = V 3.74 eV, cell repeated 2×1×1
Crystal: 60 atoms, lattice volume = 1497.486 Å³
V (atom 20 and its equivalents): n₀ = 3.5767, χ₀ = -0.1166 eV⁻¹, χ = -0.0809 eV⁻¹, U = 3.788 eV
V (atom 21 and its equivalents): n₀ = 3.5738, χ₀ = -0.1153 eV⁻¹, χ = -0.0806 eV⁻¹, U = 3.728 eV
V (atom 22 and its equivalents): n₀ = 3.5791, χ₀ = -0.1169 eV⁻¹, χ = -0.0811 eV⁻¹, U = 3.786 eV
V (atom 23 and its equivalents): n₀ = 3.5768, χ₀ = -0.1165 eV⁻¹, χ = -0.0808 eV⁻¹, U = 3.787 eV
V (atom 24 and its equivalents): n₀ = 3.5756, χ₀ = -0.1165 eV⁻¹, χ = -0.0809 eV⁻¹, U = 3.779 eV
V (atom 25 and its equivalents): n₀ = 3.5790, χ₀ = -0.1161 eV⁻¹, χ = -0.0810 eV⁻¹, U = 3.742 eV

U by element, polymorph F1. The U used comes from the state before the last search, as the mean over that element's sites, and the last column is how far it moves when recalculated in that search's lowest state
element  U used (eV)  from             change (eV)
V        3.74         linear response  0.03

Occupation-matrix control in r²SCAN+U, polymorph F1, V with 3 electrons: 12 of 12 starts converged (the shell has 10 high-spin fillings), and the lowest 10 are listed
start                  above lowest (eV an ion)  gap (eV)  moments (μB)
↑ xz yz xy, ↓ none     0.0000                    4.07      V |m| 2.51 to 2.52
↑ z2 xz yz, ↓ none     0.0000                    4.07      V |m| 2.51 to 2.52
↑ z2 xz x2-y2, ↓ none  0.0000                    4.07      V |m| 2.51 to 2.52
↑ z2 yz x2-y2, ↓ none  0.0000                    4.07      V |m| 2.51 to 2.52
↑ z2 x2-y2 xy, ↓ none  0.0000                    4.07      V |m| 2.51 to 2.52
↑ xz yz, ↓ xz          1.0479                    3.67      V |m| 0.84 to 0.86
↑ xz yz, ↓ yz          1.0480                    3.67      V |m| 0.84 to 0.86
↑ xz x2-y2 xy, ↓ none  1.0541                    2.22      V |m| 2.50 to 2.51
↑ yz x2-y2 xy, ↓ none  1.0541                    2.22      V |m| 2.50 to 2.51
↑ z2 yz xy, ↓ none     1.0541                    2.22      V |m| 2.50 to 2.51

Our DFT code, U-ramping in r²SCAN+U, polymorph F1 (some columns)
ramp step   1: up U = 0.0000 eV  F+E_penalty+E_count = -69617.61915370 eV  (n_scf = 22, accepted)
ramp step   2: up U = 0.2500 eV  F+E_penalty+E_count = -69617.11379880 eV  (n_scf = 11, accepted)
ramp step   3: up U = 0.5000 eV  F+E_penalty+E_count = -69616.61585911 eV  (n_scf = 11, accepted)
ramp step   4: up U = 1.0000 eV  F+E_penalty+E_count = -69615.64137453 eV  (n_scf = 11, accepted)
ramp step   5: up U = 1.5000 eV  F+E_penalty+E_count = -69614.69426696 eV  (n_scf = 11, accepted)
ramp step   6: up U = 2.2500 eV  F+E_penalty+E_count = -69613.32255207 eV  (n_scf = 13, accepted)
ramp step   7: up U = 3.0000 eV  F+E_penalty+E_count = -69612.00700180 eV  (n_scf = 14, accepted)
ramp step   8: up U = 3.7400 eV  F+E_penalty+E_count = -69610.76174249 eV  (n_scf = 14, accepted)

The routes to the ground state at that U, polymorph F1. Each is named for its start, which the run is free to leave. The fillings tried have the nominal charge's count of electrons, or one within an electron of it. Where none of them beat the state that the search began with, an element's lowest filling is that state's
route                          E (eV)        gap (eV)  moments (μB)
lowest of all                  -69611.13009  4.544     V +2.50,-2.50,+2.50,-2.49,-2.50,+2.50
each element's lowest filling  -69610.76174  4.073     V +2.52,+2.51,+2.51,+2.51,+2.51,+2.52
Our code's search              -69611.13009  4.544     V +2.50,-2.50,+2.50,-2.49,-2.50,+2.50
U-ramping                      -69610.76174  4.072     V +2.52,+2.51,+2.51,+2.51,+2.51,+2.52

Unlike fillings after relaxation of the cell and atoms in r²SCAN+U+D4, polymorph F1. The spin orders are calculated on filling 1
state      atoms  volume (Å³ an atom)  space group  E (eV)        gap (eV)  moments (μB)
filling 1  30     26.26                Cm           -69613.42524  4.4       V +2.56,+2.55,+2.55,+2.55,+2.55,+2.55
filling 2  30     25.968               Cm           -69606.9978   3.874     V +0.86,+0.85,+0.86,+0.86,+0.86,+0.86

The same in HSE06+D4, polymorph F1
state      E (eV)        gap (eV)  moments (μB)
filling 1  -69479.40701  3.172     V +2.53,+2.53,+2.53,+2.53,+2.52,+2.53
filling 2  -69474.5512   3.024     V +0.92,+0.79,+0.92,+0.79,+0.78,+0.92

The primitive cell to which the supercells and wavevectors below refer, and its spins, polymorph F1
a =   0.3148   0.0003  -6.3478  (Å; length 6.356)
b =   0.0001  -7.0126   0.0003  (Å; length 7.013)
c = -17.7051   3.5066   0.1460  (Å; length 18.050)
element  fractional position   moment (μB)
V        0.8960 0.6698 0.3399  +2.56
V        0.9756 0.9988 0.9979  +2.55
V        0.6335 0.3352 0.6709  +2.55
V        0.1339 0.3352 0.6705  +2.55
V        0.3967 0.6693 0.3396  +2.55
V        0.4752 0.9986 0.9979  +2.55

Collinear spin orders in r²SCAN+U, polymorph F1: the lowest 14 of 23, each against parallel spins in its own supercell (rows of the matrix on the primitive cell)
supercell    spins         above parallel (meV a primitive cell)  gap (eV)
100/011/002  uuudduddduud  -268.611                               4.75
100/010/002  uududddduduu  -268.187                               4.73
100/011/002  uuudduududdd  -268.160                               4.73
100/010/001  ududdu        -268.088                               4.73
100/010/001  uududd        -268.024                               4.73
100/010/001  uddudu        -268.012                               4.73
100/010/002  ududdududuud  -267.993                               4.74
100/010/002  uuudddddduuu  -267.980                               4.73
100/010/002  uddududuudud  -267.917                               4.73
100/010/001  uuuddd        -267.817                               4.73
200/010/001  uddududuudud  -136.480                               4.60
200/010/001  uduudududdud  -135.739                               4.61
200/010/001  uuuudddddduu  -135.527                               4.61
101/011/002  uuuuuudddddd  -134.517                               4.62

The order that is called the lowest from here on, polymorph F1
uuudduddduud in 100/011/002

Heisenberg fit, E = −Σ J s·s′ over pairs of unit spins within 7.75 Å, polymorph F1: 23 orders, rms energy 189.749 meV, rms miss of an order that is left out 0.785 meV
pair  distance (Å)  pairs a cell  J (meV)  error (meV)
V–V   3.17–3.18     6             -22.340  0.029
V–V   6.36–6.36     6             -0.082   0.019
V–V   6.89–6.90     4             0.010    0.027
V–V   6.92–6.92     4             -0.012   0.026
V–V   7.01–7.01     10            -0.001   0.018
V–V   7.04–7.04     4             -0.029   0.025
V–V   7.11–7.11     4             -0.017   0.025
V–V   7.36–7.37     4             0.031    0.026
V–V   7.70–7.70     12            0.004    0.015

Our DFT code, HSE06, polymorph F1, the lowest order, run in supercell 100/011/002
Crystal: 60 atoms, lattice volume = 1575.606 Å³
Magnetization: 0.0000 μB (266.0000 up, 266.0000 down)
Absolute magnetization: 36.9626 μB (∫|ρ↑−ρ↓|, with the PAW one-centre terms)
E sigma→0 (E₀):  -138948.484958 eV

Our DFT code, HSE06, polymorph F1, a rival (uuudduududdd in 100/011/002), run in supercell 100/011/002
Crystal: 60 atoms, lattice volume = 1575.606 Å³
Magnetization: 0.0000 μB (266.0000 up, 266.0000 down)
Absolute magnetization: 36.9695 μB (∫|ρ↑−ρ↓|, with the PAW one-centre terms)
E sigma→0 (E₀):  -138948.483612 eV

That rival above the lowest order, polymorph F1. It is the closest among the orders that fit one supercell with the lowest, kept their moments before the hybrid and differ from it in the fitted pairs' alignments. The hybrid's difference is rounded to a hundredth of a meV
functional  meV a primitive cell
r²SCAN+U    0.451
HSE06       0.670
other orders that lie below that rival in r²SCAN+U and weren't run in HSE06: 1, the nearest within 0.424 meV of the lowest

Classical Monte Carlo on the fitted couplings, without anisotropy, polymorph F1. The order parameter m is the root of the spins' share in their strongest wavevector, and the other columns are the largest cell's. χ is from the net moment's mean square with nothing subtracted, so in a cell with a net moment it grows with the cell
T (K)  m, 432 spins  m, 1536 spins  m, 3456 spins  C (k_B a spin)  χ (μB/T a spin)  net moment / saturation  wavevector
2      0.511         0.423          0.394          1.03            0.00281          0.001                    0 0.083 0.25
4.31   0.472         0.346          0.320          0.88            0.00289          0.001                    0 0.167 0
5.33   0.471         0.309          0.303          0.95            0.00287          0.002                    0 0 0.25
7.07   0.463         0.327          0.264          1.01            0.0028           0.002                    0 0.083 0.5

Peaks in that Monte Carlo, polymorph F1
spins  peak of m's variance (K)  maximum of smoothed C (K)  its height (k_B a spin)
432    2.65                      59                         1.14
1536   3.48                      41.5                       1.07
3456   3.61                      29.1                       1.14
peak of m's variance for 8 sets of couplings drawn from the fit's errors, each cooled through half as many temperatures, 432 spins (K): 5.45, 6.17, 6.13, 6.31, 4.04, 6.28, 6.14, 4.68
their standard deviation (K): 0.86
m at the lowest temperature (2 K), from the smallest cell to the largest: 0.511, 0.423, 0.394
the largest cell's strongest wavevector at the 2 temperatures below the peak: 0 0.083 0.25 at 2
its highest m there: 0.394, too low to establish an order with one wavevector

The lowest order after its own relaxation in r²SCAN+U+D4, polymorph F1. A supercell has its own k-mesh, so this energy doesn't compare with the primitive cell's
state         atoms  volume (Å³ an atom)  space group  E (eV)         gap (eV)  moments (μB)
lowest order  60     26.025               Cm           -139227.43934  4.785     V |m| 2.53 to 2.54



Our DFT code, the lowest of the runs with spin–orbit coupling, polymorph F1. Fully relativistic potentials give this energy a zero of its own.
r²SCAN+U gives a shell that isn't half full too little orbital moment, in an f shell by several times, so its orbital and total moments here are unreliable
Magnetization: |M| = 0.0000 μB,  M = (-0.0000, -0.0000, +0.0000) μB
E sigma→0 (E₀):  -139048.963371 eV
--- Hubbard shell moments (per corrected site; Tr N in electrons; μ in μ_B) ---
  shell 0 (V): Tr N=3.5424  μ_S=(-0.4269, -2.9087, -0.0350)  μ_L=(+0.0038, +0.0263, +0.0004)  μ=(-0.4231, -2.8823, -0.0346)
  shell 1 (V): Tr N=3.5389  μ_S=(-0.4269, -2.9088, -0.0350)  μ_L=(+0.0038, +0.0255, +0.0003)  μ=(-0.4231, -2.8832, -0.0347)
  shell 2 (V): Tr N=3.5442  μ_S=(-0.4268, -2.9081, -0.0350)  μ_L=(+0.0038, +0.0262, +0.0004)  μ=(-0.4230, -2.8818, -0.0346)
  shell 3 (V): Tr N=3.5422  μ_S=(+0.4269, +2.9084, +0.0350)  μ_L=(-0.0038, -0.0262, -0.0004)  μ=(+0.4230, +2.8822, +0.0346)
  shell 4 (V): Tr N=3.5415  μ_S=(+0.4269, +2.9088, +0.0350)  μ_L=(-0.0039, -0.0263, -0.0004)  μ=(+0.4231, +2.8825, +0.0346)
  (the other shells' lines are left out)

Our DFT code, high-frequency dielectric tensor by linear response in HSE06, polymorph F1, and the hybrid's share of exact exchange
  2.885    0.003   -0.037
  0.003    2.903   -0.000
 -0.037   -0.000    3.104
3 / trace = 3 / 8.892 = 0.337
Our DFT code warned that the k-mesh looks too coarse for this response.

On the structure relaxed in r2SCAN+EpsX+D4, polymorph F1 (60 atoms, Cm, 25.136 Å³ an atom). The gaps are between the points of a coarse k-mesh, and so are upper limits
method and order                E (eV)         gap (eV)  net moment (μB)  moments (μB)
r2SCAN+EpsX+D4, lowest order    -139207.24975  6.016     0.0              V |m| 2.49 to 2.50
r2SCAN+EpsX+D4, parallel spins  -139206.08541  5.187     36.0             V |m| 2.52 to 2.53
HSE06+D4, lowest order          -138960.69363  3.769     0.0              V |m| 2.44 to 2.44

The lowest order's own cell after that relaxation, and its moments over 0.3 μB, polymorph F1
a =  -0.2949   0.0003   6.0758  (Å; length 6.083)
b =  -0.0003 -13.9277  -0.0007  (Å; length 13.928)
c =  17.8264   3.4823  -0.0779  (Å; length 18.164)
element  fractional position   moment (μB)
V        0.0696 0.1653 0.6618  +2.50
V        0.0280 0.0002 0.0012  +2.50
V        0.3966 0.8320 0.3285  +2.50
V        0.8964 0.8321 0.3287  -2.50
V        0.5692 0.1654 0.6619  -2.50
V        0.5282 0.5002 0.0013  +2.50
V        0.0696 0.6653 0.6618  -2.50
V        0.0280 0.5002 0.0012  -2.50
V        0.3966 0.3320 0.3285  -2.50
V        0.8964 0.3321 0.3287  +2.50
V        0.5692 0.6654 0.6619  +2.50
V        0.5282 0.0002 0.0013  -2.50

### Limits

An order is the lowest only among the collinear ones that were tried, and on the one state of the open shells that they started from. Any temperature is for classical spins with fitted couplings. For an open f shell that isn't half filled, those leave out the shell's large anisotropy, and the temperature is no prediction.

## Charges and bonding of KRbTlV3Cl9 in polymorph F1

Values are weighted means over 3 orderings of this polymorph, ordering F1-1996 (P1) (44%), ordering F1-975 (P1) (29%) and ordering F1-355 (P1) (21%), which together stand for 94% of its weight at 300 K. Each one's share includes the orderings that it stands for, which have no DFT of their own.

Bader's analysis divides space at the surfaces across which the electron density has no gradient, so that each nucleus has a basin. The basins were found in the density of all electrons, rebuilt from the projector-augmented waves, with the weights of Yu and Trinkle in critic2. The smooth valence density was then added up in them, since a grid can't resolve the cusps at the nuclei.

### Ordering F1-1996 (P1)

The cell has 60 atoms, and these vectors in Å, which fix the axes x, y and z and all fractional coordinates: a₁ = (9.2599, 0.0593, 0.1047); a₂ = (4.1076, 12.6014, 0.1395); a₃ = (3.0054, 5.0376, 12.9184). The density is that of r²SCAN+rVV10 in VASP at 600 eV, on a 2×2×2 mesh of k-points, and is tabulated on a grid of 144×192×216 points. A Hubbard U − J of 1 eV on the d shell of V is added, as calculated in VASP for this composition, chosen within the range tried to match HSE06's moment, and the structure is kept as it was relaxed, without a U and with the relaxation's own spins. The spins are parallel, as in the relaxation, which need not be the lowest order.

```
       N       E                     dE             d eps       ncg     rms          rms(c)
DAV:   1     0.110989295922E+05    0.11099E+05   -0.23319E+05 11808   0.177E+03
DAV:   2     0.218028088926E+04   -0.89186E+04   -0.84900E+04 17824   0.105E+03
DAV:   3    -0.426759939292E+03   -0.26070E+04   -0.24794E+04 21896   0.639E+02
DAV:   4    -0.900577773747E+03   -0.47382E+03   -0.45975E+03 22016   0.270E+02
DAV:   5    -0.976546092869E+03   -0.75968E+02   -0.73283E+02 22016   0.122E+02
DAV:   6    -0.995027580134E+03   -0.18481E+02   -0.17642E+02 22016   0.630E+01    0.674E+02
DAV:   7    -0.786266556515E+03    0.20876E+03   -0.26679E+02 19104   0.750E+01    0.265E+01
DAV:   8    -0.796201417536E+03   -0.99349E+01   -0.11056E+02 21336   0.404E+01    0.222E+01
DAV:   9    -0.803013202013E+03   -0.68118E+01   -0.41138E+01 21816   0.204E+01    0.996E+01
DAV:  10    -0.806109857568E+03   -0.30967E+01   -0.15999E+01 21456   0.148E+01    0.797E+01
DAV:  11    -0.807415675321E+03   -0.13058E+01   -0.73986E+00 21360   0.955E+00    0.567E+01
DAV:  12    -0.807896603720E+03   -0.48093E+00   -0.35944E+00 21080   0.659E+00    0.210E+01
DAV:  13    -0.808057470796E+03   -0.16087E+00   -0.14808E+00 21568   0.478E+00    0.205E+00
DAV:  14    -0.808097077535E+03   -0.39607E-01   -0.51003E-01 21672   0.271E+00    0.137E+00
DAV:  15    -0.808111570773E+03   -0.14493E-01   -0.18129E-01 21984   0.135E+00    0.256E+00
DAV:  16    -0.808111039729E+03    0.53104E-03   -0.70847E-02 21512   0.847E-01    0.119E+00
DAV:  17    -0.808111655418E+03   -0.61569E-03   -0.30640E-02 21848   0.662E-01    0.747E-01
DAV:  18    -0.808112667159E+03   -0.10117E-02   -0.11459E-02 21920   0.411E-01    0.501E-01
DAV:  19    -0.808112476146E+03    0.19101E-03   -0.50145E-03 21584   0.289E-01    0.254E-01
DAV:  20    -0.808112009357E+03    0.46679E-03   -0.28861E-03 21080   0.222E-01    0.119E-01
DAV:  21    -0.808111936900E+03    0.72457E-04   -0.25014E-03 21128   0.183E-01    0.105E-01
DAV:  22    -0.808111922435E+03    0.14465E-04   -0.75593E-04 19200   0.115E-01    0.132E-01
DAV:  23    -0.808111952159E+03   -0.29723E-04   -0.24774E-04 13088   0.878E-02    0.210E-01
DAV:  24    -0.808111928316E+03    0.23842E-04   -0.14125E-04 11864   0.700E-02    0.173E-01
DAV:  25    -0.808111917807E+03    0.10509E-04   -0.21400E-04 14224   0.646E-02    0.602E-02
DAV:  26    -0.808111917241E+03    0.56603E-06   -0.53108E-05 10280   0.579E-02
   1 F= -.80811192E+03 E0= -.80811192E+03  d E =-.560231E-40  mag=    35.9995
```

This is critic2's table, with the atoms in order of atomic number. Volumes are in bohr³, each of 0.14818 Å³. The last column has the valence electrons in each basin, and the columns cp, ncp and mult, which label the sites, aren't used. Nor are Pop and Lap, the sums of the whole density and its Laplacian, which the cusps spoil.

```
* Integrated atomic properties
# Integrable properties 1 to 4
# Id   cp   ncp   Name  Z   mult     Volume            Pop             Lap          electrons
  1    1    1      Cl   17  --   1.96711573E+02  1.81757152E+01 -7.64563357E-01  7.75345275E+00
  2    2    2      Cl   17  --   1.93269261E+02  1.74800793E+01  9.68022727E-01  7.74661622E+00
  3    3    3      Cl   17  --   1.97808710E+02  1.74206793E+01  9.10066868E-01  7.76077178E+00
  4    4    4      Cl   17  --   2.03017882E+02  1.85580834E+01 -1.52229121E+00  7.76517957E+00
  5    5    5      Cl   17  --   1.94357993E+02  1.73139660E+01  4.25715087E+00  7.75160104E+00
  6    6    6      Cl   17  --   1.98520818E+02  1.90591015E+01  1.71424678E+00  7.75413236E+00
  7    7    7      Cl   17  --   1.90824977E+02  1.77632128E+01  4.21130780E+00  7.74419519E+00
  8    8    8      Cl   17  --   1.93102264E+02  1.81500779E+01  9.03954738E-01  7.75411305E+00
  9    9    9      Cl   17  --   1.93538174E+02  1.77590842E+01  8.13115536E-01  7.75156722E+00
  10   10   10     Cl   17  --   1.94714904E+02  1.75577390E+01  8.09146380E-01  7.75178869E+00
  11   11   11     Cl   17  --   1.97588613E+02  1.73997073E+01  3.34845118E-01  7.75669871E+00
  12   12   12     Cl   17  --   1.91477851E+02  1.89347608E+01 -1.08025808E+00  7.74922530E+00
  13   13   13     Cl   17  --   1.97113197E+02  1.77184948E+01  4.40516238E-02  7.75569686E+00
  14   14   14     Cl   17  --   1.93231776E+02  1.86600204E+01  6.68391941E-01  7.75241939E+00
  15   15   15     Cl   17  --   1.90745219E+02  1.74848924E+01 -1.18429437E+00  7.74705591E+00
  16   16   16     Cl   17  --   1.92578185E+02  1.74931808E+01 -9.13766829E-01  7.74569605E+00
  17   17   17     Cl   17  --   1.94190283E+02  1.76444858E+01  7.66365293E+00  7.75908663E+00
  18   18   18     Cl   17  --   1.93522081E+02  1.74418718E+01  3.88200102E-01  7.75298131E+00
  19   19   19     Cl   17  --   1.88357130E+02  1.74739344E+01  7.43576969E+00  7.74127239E+00
  20   20   20     Cl   17  --   1.96542032E+02  1.74764742E+01  1.07079590E-01  7.75535091E+00
  21   21   21     Cl   17  --   1.88315186E+02  1.75646725E+01 -2.23860988E+00  7.74373453E+00
  22   22   22     Cl   17  --   1.85112949E+02  1.85727145E+01 -3.32843960E+00  7.73584329E+00
  23   23   23     Cl   17  --   1.89399418E+02  1.73424689E+01 -1.10143387E+00  7.74458958E+00
  24   24   24     Cl   17  --   1.95585712E+02  1.73142176E+01 -2.04501389E-01  7.75350154E+00
  25   25   25     Cl   17  --   2.02411227E+02  1.83987929E+01 -6.52357443E-01  7.76318889E+00
  26   26   26     Cl   17  --   2.00093367E+02  1.80760709E+01  2.13450690E+00  7.76220434E+00
  27   27   27     Cl   17  --   1.96308070E+02  1.80272443E+01  8.62429376E-01  7.75268555E+00
  28   28   28     Cl   17  --   2.01026479E+02  1.75995797E+01  1.19365824E-01  7.76481935E+00
  29   29   29     Cl   17  --   2.01617388E+02  1.78330151E+01  2.61287228E+00  7.76174517E+00
  30   30   30     Cl   17  --   1.97404691E+02  1.73552196E+01  2.95230098E-01  7.75983588E+00
  31   31   31     Cl   17  --   1.97420596E+02  1.75142506E+01  2.48685316E+00  7.75751751E+00
  32   32   32     Cl   17  --   1.97229996E+02  1.75670895E+01  9.25409539E-01  7.75477341E+00
  33   33   33     Cl   17  --   1.96809095E+02  1.74595702E+01  5.98022786E-01  7.75536883E+00
  34   34   34     Cl   17  --   1.95807723E+02  1.86933573E+01  2.12808659E+00  7.75399423E+00
  35   35   35     Cl   17  --   1.92451295E+02  1.76012367E+01 -7.27152723E-01  7.75465515E+00
  36   36   36     Cl   17  --   1.98535284E+02  1.77781345E+01  2.71499452E+00  7.76232374E+00
  37   37   37     K    19  --   1.50891492E+02  1.74924924E+01  3.11185064E-01  8.11012160E+00
  38   38   38     K    19  --   1.49988360E+02  2.07475411E+01 -2.04147039E+00  8.11077963E+00
  39   39   39     K    19  --   1.50436596E+02  1.83639215E+01 -1.29984431E+00  8.10999241E+00
  40   40   40     K    19  --   1.50212315E+02  1.76073160E+01 -3.33366105E-01  8.11081861E+00
  41   41   41     V    23  --   7.50614939E+01  2.12899481E+01 -7.50238704E+00  1.15965293E+01
  42   42   42     V    23  --   7.51125463E+01  2.08864979E+01 -2.96227879E+00  1.15952594E+01
  43   43   43     V    23  --   7.50656482E+01  2.08452550E+01  3.08299940E-01  1.15967186E+01
  44   44   44     V    23  --   7.53566154E+01  2.12838617E+01  1.40437613E+00  1.15948266E+01
  45   45   45     V    23  --   7.49865799E+01  2.27130056E+01 -1.64713149E+01  1.15941828E+01
  46   46   46     V    23  --   7.47217725E+01  2.10230960E+01  2.72199574E+00  1.15938842E+01
  47   47   47     V    23  --   7.46618404E+01  2.10525329E+01  1.09183484E+00  1.15957490E+01
  48   48   48     V    23  --   7.48659104E+01  2.08818778E+01  7.37930497E-01  1.15967963E+01
  49   49   49     V    23  --   7.56630581E+01  2.09845406E+01 -4.89221708E+00  1.15963060E+01
  50   50   50     V    23  --   7.48477482E+01  2.13605171E+01 -3.81907915E+00  1.15983384E+01
  51   51   51     V    23  --   7.49719232E+01  2.08958046E+01  7.66007349E-01  1.15967389E+01
  52   52   52     V    23  --   7.51957178E+01  2.19609742E+01  2.37369516E+00  1.15951278E+01
  53   53   53     Rb   37  --   1.82124686E+02  3.46364555E+01 -1.42310254E+00  8.12188365E+00
  54   54   54     Rb   37  --   1.83834873E+02  3.46949101E+01 -3.10186096E-01  8.12045673E+00
  55   55   55     Rb   37  --   1.83934260E+02  3.48520231E+01  2.45252981E-01  8.12073792E+00
  56   56   56     Rb   37  --   1.84642118E+02  3.52556408E+01  9.31408256E-01  8.11942458E+00
  57   57   57     Tl   81  --   2.07658179E+02  8.03691482E+01 -8.86221970E-01  1.41992004E+01
  58   58   58     Tl   81  --   2.07122897E+02  7.38202749E+01 -1.18893024E+00  1.41989572E+01
  59   59   59     Tl   81  --   2.10572203E+02  7.53794945E+01 -5.62664163E-01  1.41968793E+01
  60   60   60     Tl   81  --   2.06735491E+02  7.70959070E+01  4.11971859E-01  1.42006090E+01
------------------------------------------------------------------------------------------------
  Sum                            1.00954057E+04  1.41715623E+03 -4.18776125E-13  5.40000000E+02
```

critic2 took 41.9 s, reading the grids included, with 16 threads (Intel(R) Xeon(R) Processor @ 2.80GHz).

The basins hold 540.000 of the cell's 540 valence electrons, and fill 1495.98 of its 1495.98 Å³. An atom's charge is the valence count that the calculation gives it, less the electrons N in its basin. Its radius is that of a sphere of the basin's volume.

The moments are sums of VASP's spin density in soft-edged spheres round the atoms, as large as can be without overlapping (radii V 1.12 Å). They miss the spin between the spheres, so they can lie below VASP's projected moments.

| Site | Atoms | Fractional position | Valence | N | Charge (e) | Volume (Å³) | Radius (Å) | Moment in a sphere (μB) |
| --- | --- | --- | --- | --- | --- | --- | --- | --- |
| Rb1 | 1 | 0.225 0.089 0.975 | 9 | 8.122 | +0.878 | 26.99 | 1.86 | 0.00 |
| K1 | 1 | 0.281 0.415 0.031 | 9 | 8.110 | +0.890 | 22.36 | 1.75 | 0.00 |
| Rb2 | 1 | 0.380 0.591 0.631 | 9 | 8.120 | +0.880 | 27.24 | 1.87 | 0.00 |
| K2 | 1 | 0.111 0.917 0.360 | 9 | 8.111 | +0.889 | 22.23 | 1.74 | 0.00 |
| Rb3 | 1 | 0.052 0.587 0.301 | 9 | 8.121 | +0.879 | 27.26 | 1.87 | 0.00 |
| K3 | 1 | 0.778 0.916 0.027 | 9 | 8.110 | +0.890 | 22.29 | 1.75 | 0.00 |
| Rb4 | 1 | 0.621 0.411 0.369 | 9 | 8.119 | +0.881 | 27.36 | 1.87 | 0.00 |
| K4 | 1 | 0.720 0.586 0.970 | 9 | 8.111 | +0.889 | 22.26 | 1.75 | 0.00 |
| Tl1 | 1 | 0.442 0.913 0.694 | 15 | 14.199 | +0.801 | 30.77 | 1.94 | 0.00 |
| Tl2 | 1 | 0.892 0.086 0.642 | 15 | 14.199 | +0.801 | 30.69 | 1.94 | 0.00 |
| Tl3 | 1 | 0.946 0.415 0.698 | 15 | 14.197 | +0.803 | 31.20 | 1.95 | 0.00 |
| Tl4 | 1 | 0.559 0.088 0.307 | 15 | 14.201 | +0.799 | 30.63 | 1.94 | 0.00 |
| V1 | 1 | 0.055 0.751 0.808 | 13 | 11.597 | +1.403 | 11.12 | 1.38 | +2.48 |
| V2 | 1 | 0.610 0.253 0.859 | 13 | 11.595 | +1.405 | 11.13 | 1.39 | +2.48 |
| V3 | 1 | 0.225 0.749 0.974 | 13 | 11.597 | +1.403 | 11.12 | 1.38 | +2.48 |
| V4 | 1 | 0.442 0.249 0.694 | 13 | 11.595 | +1.405 | 11.17 | 1.39 | +2.48 |
| V5 | 1 | 0.724 0.754 0.473 | 13 | 11.594 | +1.406 | 11.11 | 1.38 | +2.47 |
| V6 | 1 | 0.276 0.248 0.527 | 13 | 11.594 | +1.406 | 11.07 | 1.38 | +2.47 |
| V7 | 1 | 0.888 0.753 0.641 | 13 | 11.596 | +1.404 | 11.06 | 1.38 | +2.47 |
| V8 | 1 | 0.113 0.247 0.359 | 13 | 11.597 | +1.403 | 11.09 | 1.38 | +2.47 |
| V9 | 1 | 0.393 0.749 0.141 | 13 | 11.596 | +1.404 | 11.21 | 1.39 | +2.48 |
| V10 | 1 | 0.945 0.249 0.193 | 13 | 11.598 | +1.402 | 11.09 | 1.38 | +2.47 |
| V11 | 1 | 0.560 0.752 0.306 | 13 | 11.597 | +1.403 | 11.11 | 1.38 | +2.47 |
| V12 | 1 | 0.777 0.251 0.026 | 13 | 11.595 | +1.405 | 11.14 | 1.39 | +2.48 |
| Cl1 | 1 | 0.328 0.666 0.838 | 7 | 7.753 | -0.753 | 29.15 | 1.91 | +0.01 |
| Cl2 | 1 | 0.781 0.835 0.778 | 7 | 7.747 | -0.747 | 28.64 | 1.90 | +0.01 |
| Cl3 | 1 | 0.336 0.336 0.829 | 7 | 7.761 | -0.761 | 29.31 | 1.91 | +0.01 |
| Cl4 | 1 | 0.005 0.666 0.000 | 7 | 7.765 | -0.765 | 30.08 | 1.93 | +0.01 |
| Cl5 | 1 | 0.024 0.587 0.780 | 7 | 7.752 | -0.752 | 28.80 | 1.90 | +0.01 |
| Cl6 | 1 | 0.638 0.418 0.889 | 7 | 7.754 | -0.754 | 29.42 | 1.92 | +0.01 |
| Cl7 | 1 | 0.083 0.916 0.837 | 7 | 7.744 | -0.744 | 28.28 | 1.89 | +0.01 |
| Cl8 | 1 | 0.104 0.838 0.615 | 7 | 7.754 | -0.754 | 28.61 | 1.90 | +0.01 |
| Cl9 | 1 | 0.883 0.168 0.890 | 7 | 7.752 | -0.752 | 28.68 | 1.90 | +0.01 |
| Cl10 | 1 | 0.584 0.085 0.834 | 7 | 7.752 | -0.752 | 28.85 | 1.90 | +0.01 |
| Cl11 | 1 | 0.559 0.169 0.052 | 7 | 7.757 | -0.757 | 29.28 | 1.91 | +0.01 |
| Cl12 | 1 | 0.660 0.334 0.666 | 7 | 7.749 | -0.749 | 28.37 | 1.89 | +0.01 |
| Cl13 | 1 | 0.998 0.671 0.504 | 7 | 7.756 | -0.756 | 29.21 | 1.91 | +0.01 |
| Cl14 | 1 | 0.450 0.838 0.440 | 7 | 7.752 | -0.752 | 28.63 | 1.90 | +0.01 |
| Cl15 | 1 | 0.002 0.331 0.496 | 7 | 7.747 | -0.747 | 28.27 | 1.89 | +0.01 |
| Cl16 | 1 | 0.672 0.669 0.665 | 7 | 7.746 | -0.746 | 28.54 | 1.90 | +0.01 |
| Cl17 | 1 | 0.699 0.588 0.446 | 7 | 7.759 | -0.759 | 28.78 | 1.90 | +0.01 |
| Cl18 | 1 | 0.302 0.413 0.555 | 7 | 7.753 | -0.753 | 28.68 | 1.90 | +0.01 |
| Cl19 | 1 | 0.751 0.919 0.501 | 7 | 7.741 | -0.741 | 27.91 | 1.88 | +0.01 |
| Cl20 | 1 | 0.774 0.838 0.279 | 7 | 7.755 | -0.755 | 29.12 | 1.91 | +0.01 |
| Cl21 | 1 | 0.550 0.164 0.560 | 7 | 7.744 | -0.744 | 27.91 | 1.88 | +0.01 |
| Cl22 | 1 | 0.250 0.082 0.499 | 7 | 7.736 | -0.736 | 27.43 | 1.87 | +0.01 |
| Cl23 | 1 | 0.225 0.165 0.720 | 7 | 7.745 | -0.745 | 28.07 | 1.89 | +0.01 |
| Cl24 | 1 | 0.329 0.331 0.335 | 7 | 7.753 | -0.753 | 28.98 | 1.91 | +0.01 |
| Cl25 | 1 | 0.667 0.667 0.170 | 7 | 7.763 | -0.763 | 29.99 | 1.93 | +0.01 |
| Cl26 | 1 | 0.118 0.833 0.110 | 7 | 7.762 | -0.762 | 29.65 | 1.92 | +0.01 |
| Cl27 | 1 | 0.672 0.334 0.163 | 7 | 7.753 | -0.753 | 29.09 | 1.91 | +0.01 |
| Cl28 | 1 | 0.341 0.669 0.333 | 7 | 7.765 | -0.765 | 29.79 | 1.92 | +0.01 |
| Cl29 | 1 | 0.365 0.583 0.111 | 7 | 7.762 | -0.762 | 29.88 | 1.92 | +0.01 |
| Cl30 | 1 | 0.976 0.413 0.220 | 7 | 7.760 | -0.760 | 29.25 | 1.91 | +0.01 |
| Cl31 | 1 | 0.421 0.915 0.167 | 7 | 7.758 | -0.758 | 29.25 | 1.91 | +0.01 |
| Cl32 | 1 | 0.444 0.831 0.948 | 7 | 7.755 | -0.755 | 29.23 | 1.91 | +0.01 |
| Cl33 | 1 | 0.219 0.165 0.222 | 7 | 7.755 | -0.755 | 29.16 | 1.91 | +0.01 |
| Cl34 | 1 | 0.917 0.084 0.166 | 7 | 7.754 | -0.754 | 29.02 | 1.91 | +0.01 |
| Cl35 | 1 | 0.897 0.163 0.386 | 7 | 7.755 | -0.755 | 28.52 | 1.90 | +0.01 |
| Cl36 | 1 | 0.994 0.336 0.001 | 7 | 7.762 | -0.762 | 29.42 | 1.92 | +0.01 |

For an error bar the charges were found again in r²SCAN+U with lighter settings: 500 eV, a 1×1×1 mesh, a grid of 120×160×180 points and no rVV10.

```
* Integrated atomic properties
# Integrable properties 1 to 4
# Id   cp   ncp   Name  Z   mult     Volume            Pop             Lap          electrons
  1    1    1      Cl   17  --   1.96680750E+02  1.71423867E+01 -1.09483820E+00  7.75548124E+00
  2    2    2      Cl   17  --   1.93293045E+02  1.72943254E+01 -5.34933628E+00  7.74992814E+00
  3    3    3      Cl   17  --   1.97847925E+02  1.76044313E+01  2.60289871E+00  7.76285417E+00
  4    4    4      Cl   17  --   2.02996459E+02  1.72624668E+01 -4.64081179E-02  7.76631503E+00
  5    5    5      Cl   17  --   1.94363028E+02  1.82908287E+01  2.29957317E+00  7.75429173E+00
  6    6    6      Cl   17  --   1.98492068E+02  1.74852099E+01  2.09004922E+00  7.75574767E+00
  7    7    7      Cl   17  --   1.90823305E+02  1.73781695E+01 -2.80161801E-01  7.74572884E+00
  8    8    8      Cl   17  --   1.93166388E+02  1.73065816E+01  2.62881723E+00  7.75733267E+00
  9    9    9      Cl   17  --   1.93553242E+02  1.97534408E+01 -5.05746666E+00  7.75414325E+00
  10   10   10     Cl   17  --   1.94733264E+02  1.80248399E+01 -1.83159780E-02  7.75455932E+00
  11   11   11     Cl   17  --   1.97573481E+02  1.84304082E+01  1.63151207E+00  7.75869438E+00
  12   12   12     Cl   17  --   1.91495136E+02  1.73913234E+01 -9.04480122E-01  7.75154642E+00
  13   13   13     Cl   17  --   1.97132232E+02  1.73880872E+01  3.82745691E+00  7.75874360E+00
  14   14   14     Cl   17  --   1.93238380E+02  1.82645469E+01 -4.26701688E+01  7.75463381E+00
  15   15   15     Cl   17  --   1.90753900E+02  1.76052557E+01 -2.50300134E-01  7.74998947E+00
  16   16   16     Cl   17  --   1.92626585E+02  1.74030241E+01 -2.87595058E-01  7.75072983E+00
  17   17   17     Cl   17  --   1.94174422E+02  1.86662187E+01  1.06931701E+00  7.76020172E+00
  18   18   18     Cl   17  --   1.93535166E+02  1.90021751E+01 -1.44788229E+00  7.75426117E+00
  19   19   19     Cl   17  --   1.88403261E+02  1.91728665E+01 -3.15955548E+00  7.74477162E+00
  20   20   20     Cl   17  --   1.96497946E+02  1.82974416E+01  1.30177137E+00  7.75636280E+00
  21   21   21     Cl   17  --   1.88366969E+02  1.88655236E+01 -1.71176357E+01  7.74719243E+00
  22   22   22     Cl   17  --   1.85130022E+02  1.97545521E+01  7.56806785E+00  7.73809382E+00
  23   23   23     Cl   17  --   1.89496986E+02  1.73647440E+01  3.75908848E+00  7.74945958E+00
  24   24   24     Cl   17  --   1.95579122E+02  1.73220406E+01 -6.43297910E+00  7.75528725E+00
  25   25   25     Cl   17  --   2.02328150E+02  1.74621857E+01  6.77810726E-01  7.76255088E+00
  26   26   26     Cl   17  --   2.00027842E+02  1.77098175E+01  1.01737270E+00  7.76212562E+00
  27   27   27     Cl   17  --   1.96253898E+02  1.70961931E+01 -4.32962818E-01  7.75381324E+00
  28   28   28     Cl   17  --   2.00951874E+02  2.43051652E+01  4.13031060E+00  7.76448654E+00
  29   29   29     Cl   17  --   2.01529682E+02  1.83914672E+01 -1.13131990E+00  7.76100664E+00
  30   30   30     Cl   17  --   1.97361190E+02  1.82312004E+01 -2.90390828E+00  7.76015669E+00
  31   31   31     Cl   17  --   1.97360895E+02  1.72718187E+01 -2.24340697E-01  7.75711127E+00
  32   32   32     Cl   17  --   1.97169861E+02  1.74199722E+01  4.97554279E+00  7.75569620E+00
  33   33   33     Cl   17  --   1.96797167E+02  1.72604437E+01 -3.99620181E+00  7.75650885E+00
  34   34   34     Cl   17  --   1.95747831E+02  1.74624156E+01 -1.65564155E+00  7.75384320E+00
  35   35   35     Cl   17  --   1.92480438E+02  1.73625793E+01  9.78757532E-01  7.75687417E+00
  36   36   36     Cl   17  --   1.98511323E+02  1.88112581E+01  1.12754406E+00  7.76357087E+00
  37   37   37     K    19  --   1.51054553E+02  1.74583311E+01 -2.29098884E+00  8.10652800E+00
  38   38   38     K    19  --   1.50171522E+02  1.77428020E+01 -3.66972833E-01  8.10864733E+00
  39   39   39     K    19  --   1.50597471E+02  1.73400054E+01 -1.13055769E-01  8.10686427E+00
  40   40   40     K    19  --   1.50377765E+02  1.72821592E+01 -1.70760922E+00  8.10765401E+00
  41   41   41     V    23  --   7.49556677E+01  2.05467596E+01 -3.58668285E+00  1.15931661E+01
  42   42   42     V    23  --   7.50034633E+01  2.07384156E+01 -1.31245361E+00  1.15916416E+01
  43   43   43     V    23  --   7.49407542E+01  2.21384692E+01 -1.17258656E-01  1.15927053E+01
  44   44   44     V    23  --   7.52384496E+01  2.65450660E+01 -4.83303503E+00  1.15910569E+01
  45   45   45     V    23  --   7.48755591E+01  2.23711952E+01 -2.10130725E+00  1.15907002E+01
  46   46   46     V    23  --   7.46089344E+01  2.11351000E+01 -1.10967654E+01  1.15908972E+01
  47   47   47     V    23  --   7.45434704E+01  2.03534552E+01  7.69438507E-02  1.15918292E+01
  48   48   48     V    23  --   7.47427915E+01  2.03850190E+01  2.00927186E-01  1.15927115E+01
  49   49   49     V    23  --   7.55487746E+01  2.25564352E+01  6.48947019E+00  1.15924852E+01
  50   50   50     V    23  --   7.47374501E+01  2.09101811E+01 -1.45898310E+00  1.15948747E+01
  51   51   51     V    23  --   7.48475068E+01  2.09143189E+01  2.15325772E+00  1.15928988E+01
  52   52   52     V    23  --   7.50727409E+01  2.19914939E+01  5.21322467E-02  1.15912493E+01
  53   53   53     Rb   37  --   1.82233974E+02  3.46578668E+01  1.18128147E+00  8.11918193E+00
  54   54   54     Rb   37  --   1.84048001E+02  3.44866845E+01  3.75331397E+00  8.11993683E+00
  55   55   55     Rb   37  --   1.84059622E+02  3.58047803E+01  2.94912842E+00  8.11735784E+00
  56   56   56     Rb   37  --   1.84772866E+02  3.44844022E+01  3.45465631E+00  8.11682668E+00
  57   57   57     Tl   81  --   2.07737249E+02  1.08435124E+02  3.73605522E+01  1.41992133E+01
  58   58   58     Tl   81  --   2.07293628E+02  7.55813496E+01  4.80410730E+00  1.42005286E+01
  59   59   59     Tl   81  --   2.10620114E+02  7.34495079E+01  1.17873182E+00  1.41963145E+01
  60   60   60     Tl   81  --   2.06850162E+02  9.27066786E+01  1.81062183E+01  1.42006391E+01
------------------------------------------------------------------------------------------------
  Sum                            1.00954057E+04  1.47127101E+03  1.83391080E-11  5.40000003E+02
```

critic2 took 21.2 s, reading the grids included, with 16 threads (Intel(R) Xeon(R) Processor).

Then they were found with those settings in the hybrid HSE06, with no U.

```
       N       E                     dE             d eps       ncg     rms          rms(c)
DAV:   1    -0.392523349989E+03   -0.39252E+03   -0.79663E+00  1856   0.138E+01    0.667E+00
DAV:   2    -0.392626678501E+03   -0.10333E+00   -0.74727E-01  2624   0.415E+00    0.988E+00
DAV:   3    -0.392627732179E+03   -0.10537E-02   -0.84881E-02  2496   0.155E+00    0.784E+00
DAV:   4    -0.392626277081E+03    0.14551E-02   -0.23163E-02  1680   0.661E-01    0.643E+00
DAV:   5    -0.392625236264E+03    0.10408E-02   -0.11472E-02  1472   0.420E-01    0.510E+00
DAV:   6    -0.392624459464E+03    0.77680E-03   -0.51046E-03  1200   0.378E-01    0.405E+00
DAV:   7    -0.392624019455E+03    0.44001E-03   -0.37610E-03  1200   0.362E-01    0.316E+00
DAV:   8    -0.392624078489E+03   -0.59034E-04   -0.54911E-03  1312   0.370E-01    0.241E+00
DAV:   9    -0.392624218131E+03   -0.13964E-03   -0.30539E-03  1216   0.313E-01    0.186E+00
DAV:  10    -0.392624247103E+03   -0.28972E-04   -0.11943E-03  1056   0.268E-01    0.142E+00
DAV:  11    -0.392624276985E+03   -0.29882E-04   -0.94285E-04   992   0.248E-01    0.107E+00
DAV:  12    -0.392624311508E+03   -0.34523E-04   -0.73921E-04   912   0.226E-01    0.796E-01
DAV:  13    -0.392624350077E+03   -0.38569E-04   -0.62800E-04   864   0.213E-01    0.594E-01
DAV:  14    -0.392624387859E+03   -0.37781E-04   -0.53094E-04   864   0.194E-01
   1 F= -.39262439E+03 E0= -.39262439E+03  d E =-.287825E-22  mag=    36.0000
```

```
* Integrated atomic properties
# Integrable properties 1 to 4
# Id   cp   ncp   Name  Z   mult     Volume            Pop             Lap          electrons
  1    1    1      Cl   17  --   1.96502122E+02  1.71436792E+01 -6.30266232E-01  7.75632190E+00
  2    2    2      Cl   17  --   1.93143026E+02  1.72976443E+01 -5.18068772E+00  7.75070534E+00
  3    3    3      Cl   17  --   1.97545916E+02  1.76036669E+01  2.42481602E+00  7.76119833E+00
  4    4    4      Cl   17  --   2.02704074E+02  1.72602849E+01  1.85649992E-01  7.76668224E+00
  5    5    5      Cl   17  --   1.94166589E+02  1.82923529E+01  2.18649288E+00  7.75412893E+00
  6    6    6      Cl   17  --   1.98286395E+02  1.74861188E+01  2.28578942E+00  7.75654158E+00
  7    7    7      Cl   17  --   1.90751252E+02  1.73819709E+01 -1.80180155E-01  7.74809564E+00
  8    8    8      Cl   17  --   1.92962560E+02  1.73089216E+01  2.32962542E+00  7.75666594E+00
  9    9    9      Cl   17  --   1.93390814E+02  1.97552549E+01 -5.10860108E+00  7.75515549E+00
  10   10   10     Cl   17  --   1.94504791E+02  1.80261024E+01 -9.07468418E-03  7.75410732E+00
  11   11   11     Cl   17  --   1.97394051E+02  1.84309065E+01  1.45023429E+00  7.76014502E+00
  12   12   12     Cl   17  --   1.91384556E+02  1.73950861E+01 -5.09605335E-01  7.75279321E+00
  13   13   13     Cl   17  --   1.96887012E+02  1.73888870E+01  3.78457386E+00  7.75839197E+00
  14   14   14     Cl   17  --   1.93095506E+02  1.82664600E+01 -4.29700757E+01  7.75607279E+00
  15   15   15     Cl   17  --   1.90651179E+02  1.76089506E+01 -4.51332863E-02  7.75183961E+00
  16   16   16     Cl   17  --   1.92521769E+02  1.74067542E+01 -1.20782301E-02  7.75182034E+00
  17   17   17     Cl   17  --   1.93936991E+02  1.86654184E+01  1.61113699E+00  7.75999767E+00
  18   18   18     Cl   17  --   1.93305447E+02  1.90032141E+01 -1.53929648E+00  7.75370006E+00
  19   19   19     Cl   17  --   1.88304314E+02  1.91771267E+01 -3.19429205E+00  7.74633227E+00
  20   20   20     Cl   17  --   1.96343040E+02  1.82976194E+01  1.08547519E+00  7.75841208E+00
  21   21   21     Cl   17  --   1.88252633E+02  1.88698393E+01 -1.76763966E+01  7.74820802E+00
  22   22   22     Cl   17  --   1.85122911E+02  1.97604379E+01  8.03687087E+00  7.74132968E+00
  23   23   23     Cl   17  --   1.89387983E+02  1.73689449E+01  3.81258676E+00  7.75063570E+00
  24   24   24     Cl   17  --   1.95392519E+02  1.73225645E+01 -6.03532146E+00  7.75631529E+00
  25   25   25     Cl   17  --   2.02110115E+02  1.74599877E+01  6.61976609E-01  7.76493281E+00
  26   26   26     Cl   17  --   1.99810064E+02  1.77076740E+01  1.08748167E+00  7.76379657E+00
  27   27   27     Cl   17  --   1.96105686E+02  1.70965076E+01 -2.50037766E-01  7.75612029E+00
  28   28   28     Cl   17  --   2.00747873E+02  2.43036173E+01  4.21401061E+00  7.76624955E+00
  29   29   29     Cl   17  --   2.01313991E+02  1.83893427E+01 -7.77209359E-01  7.76309123E+00
  30   30   30     Cl   17  --   1.97100365E+02  1.82288238E+01 -2.68939177E+00  7.76048497E+00
  31   31   31     Cl   17  --   1.97155887E+02  1.72704986E+01 -6.79562368E-02  7.75913121E+00
  32   32   32     Cl   17  --   1.97064186E+02  1.74213068E+01  4.42768922E+00  7.75850956E+00
  33   33   33     Cl   17  --   1.96611462E+02  1.72608282E+01 -3.66262639E+00  7.75809700E+00
  34   34   34     Cl   17  --   1.95580561E+02  1.74625795E+01 -1.52789117E+00  7.75564034E+00
  35   35   35     Cl   17  --   1.92334606E+02  1.73645934E+01  9.51415487E-01  7.75787311E+00
  36   36   36     Cl   17  --   1.98288694E+02  1.88103455E+01  1.23246771E+00  7.76414122E+00
  37   37   37     K    19  --   1.51602271E+02  1.74571627E+01 -2.33029595E+00  8.10815108E+00
  38   38   38     K    19  --   1.50661778E+02  1.77418969E+01 -5.07156380E-01  8.10843056E+00
  39   39   39     K    19  --   1.51129862E+02  1.73388707E+01 -5.36199344E-02  8.10810691E+00
  40   40   40     K    19  --   1.50903424E+02  1.72810406E+01 -1.67771781E+00  8.10878403E+00
  41   41   41     V    23  --   7.54122155E+01  2.05520387E+01 -3.68309891E+00  1.15976616E+01
  42   42   42     V    23  --   7.54618674E+01  2.07436431E+01 -1.36249681E+00  1.15961211E+01
  43   43   43     V    23  --   7.54112336E+01  2.21428483E+01 -4.39386911E-01  1.15972517E+01
  44   44   44     V    23  --   7.56925923E+01  2.65506839E+01 -5.21586220E+00  1.15953574E+01
  45   45   45     V    23  --   7.53229440E+01  2.23761561E+01 -2.27316921E+00  1.15950382E+01
  46   46   46     V    23  --   7.50621368E+01  2.11404190E+01 -1.10651294E+01  1.15951985E+01
  47   47   47     V    23  --   7.50004708E+01  2.03594011E+01 -7.25263400E-03  1.15966777E+01
  48   48   48     V    23  --   7.52052422E+01  2.03902768E+01  1.17801635E-01  1.15974709E+01
  49   49   49     V    23  --   7.60128632E+01  2.25597902E+01  6.00254414E+00  1.15966730E+01
  50   50   50     V    23  --   7.52120062E+01  2.09148325E+01 -1.63730542E+00  1.15995548E+01
  51   51   51     V    23  --   7.53246271E+01  2.09184757E+01  1.84014144E+00  1.15974337E+01
  52   52   52     V    23  --   7.55349524E+01  2.19960381E+01 -1.53418563E-01  1.15956338E+01
  53   53   53     Rb   37  --   1.82576250E+02  3.46568568E+01  1.01973866E+00  8.11973022E+00
  54   54   54     Rb   37  --   1.84336586E+02  3.44860895E+01  3.53795687E+00  8.11794908E+00
  55   55   55     Rb   37  --   1.84472975E+02  3.58033809E+01  2.80768788E+00  8.11954984E+00
  56   56   56     Rb   37  --   1.85151149E+02  3.44833618E+01  3.18322499E+00  8.11727873E+00
  57   57   57     Tl   81  --   2.07025839E+02  1.08413076E+02  3.78115927E+01  1.41740409E+01
  58   58   58     Tl   81  --   2.06582399E+02  7.55593860E+01  4.70824054E+00  1.41750457E+01
  59   59   59     Tl   81  --   2.09951839E+02  7.34271470E+01  1.25092466E+00  1.41716217E+01
  60   60   60     Tl   81  --   2.06197262E+02  9.26834326E+01  1.84238852E+01  1.41775773E+01
------------------------------------------------------------------------------------------------
  Sum                            1.00954057E+04  1.47127062E+03 -4.29523084E-11  5.40000003E+02
```

The error bar is the root of the sum of the squares of the two changes in each element's mean. It covers the settings and the choice between these two functionals, and not the choice of how to divide space.

| Element | First run (e) | Lighter settings (e) | HSE06 (e) | ± |
| --- | --- | --- | --- | --- |
| Rb | +0.879 | +0.882 | +0.881 | 0.002 |
| K | +0.890 | +0.893 | +0.892 | 0.003 |
| Tl | +0.801 | +0.801 | +0.825 | 0.025 |
| V | +1.404 | +1.408 | +1.403 | 0.006 |
| Cl | -0.754 | -0.755 | -0.756 | 0.002 |

Hirshfeld's rule divides space otherwise. It shares the density at each point among the atoms in proportion to their free, neutral densities, and usually gives smaller charges. Here it was applied to the smooth valence density of the first run.

```
* Integrated atomic properties
# Integrable properties 1 to 4
# Id   cp   ncp   Name  Z   mult     Volume            Pop             Lap          electrons
  1    1    1      Cl   17  --   1.48737845E+02  1.75362605E+01 -1.30314487E+00  7.12140836E+00
  2    2    2      Cl   17  --   1.46859357E+02  1.68509679E+01 -1.26483597E+00  7.12434716E+00
  3    3    3      Cl   17  --   1.49807054E+02  1.67788862E+01 -1.29735866E+00  7.12658129E+00
  4    4    4      Cl   17  --   1.50648587E+02  1.79010488E+01 -1.35048707E+00  7.11602554E+00
  5    5    5      Cl   17  --   1.47590205E+02  1.66751050E+01 -1.28575605E+00  7.11995163E+00
  6    6    6      Cl   17  --   1.49935645E+02  1.84194322E+01 -1.31457898E+00  7.12186173E+00
  7    7    7      Cl   17  --   1.46303482E+02  1.71344960E+01 -1.26813353E+00  7.12233644E+00
  8    8    8      Cl   17  --   1.47765976E+02  1.75180140E+01 -1.27883861E+00  7.12925769E+00
  9    9    9      Cl   17  --   1.48039998E+02  1.71282843E+01 -1.27095140E+00  7.12804816E+00
  10   10   10     Cl   17  --   1.48995975E+02  1.69280075E+01 -1.26602179E+00  7.12936537E+00
  11   11   11     Cl   17  --   1.48451302E+02  1.67549079E+01 -1.30016676E+00  7.11922582E+00
  12   12   12     Cl   17  --   1.46271626E+02  1.83035645E+01 -1.29730648E+00  7.12479187E+00
  13   13   13     Cl   17  --   1.48739866E+02  1.70774575E+01 -1.30439405E+00  7.12204268E+00
  14   14   14     Cl   17  --   1.47838166E+02  1.80288777E+01 -1.28954476E+00  7.12857015E+00
  15   15   15     Cl   17  --   1.46099400E+02  1.68561477E+01 -1.27297857E+00  7.12507688E+00
  16   16   16     Cl   17  --   1.47090666E+02  1.68649117E+01 -1.26122622E+00  7.12432712E+00
  17   17   17     Cl   17  --   1.48318788E+02  1.70050721E+01 -1.29458692E+00  7.12744696E+00
  18   18   18     Cl   17  --   1.47550507E+02  1.68046298E+01 -1.28937617E+00  7.12309067E+00
  19   19   19     Cl   17  --   1.45576062E+02  1.68541431E+01 -1.23341819E+00  7.12823965E+00
  20   20   20     Cl   17  --   1.48104192E+02  1.68337183E+01 -1.29680846E+00  7.12005999E+00
  21   21   21     Cl   17  --   1.45783661E+02  1.69467901E+01 -1.24065276E+00  7.13250535E+00
  22   22   22     Cl   17  --   1.43675944E+02  1.79562609E+01 -1.24732890E+00  7.12584493E+00
  23   23   23     Cl   17  --   1.46413946E+02  1.67234718E+01 -1.23367578E+00  7.13237325E+00
  24   24   24     Cl   17  --   1.48045173E+02  1.66752743E+01 -1.28700911E+00  7.12187335E+00
  25   25   25     Cl   17  --   1.50591171E+02  1.77434671E+01 -1.35093067E+00  7.11578170E+00
  26   26   26     Cl   17  --   1.49730061E+02  1.74249592E+01 -1.33369176E+00  7.11901747E+00
  27   27   27     Cl   17  --   1.48295497E+02  1.73868310E+01 -1.30372064E+00  7.11973422E+00
  28   28   28     Cl   17  --   1.49942532E+02  1.69440487E+01 -1.33610677E+00  7.11716728E+00
  29   29   29     Cl   17  --   1.50851812E+02  1.71812389E+01 -1.33069348E+00  7.11786710E+00
  30   30   30     Cl   17  --   1.48728152E+02  1.67051701E+01 -1.31395442E+00  7.11774525E+00
  31   31   31     Cl   17  --   1.49282733E+02  1.68716688E+01 -1.29569236E+00  7.12285091E+00
  32   32   32     Cl   17  --   1.48470130E+02  1.69261785E+01 -1.29607347E+00  7.12119026E+00
  33   33   33     Cl   17  --   1.48181020E+02  1.68159613E+01 -1.30284441E+00  7.11911115E+00
  34   34   34     Cl   17  --   1.48379202E+02  1.80526938E+01 -1.31076104E+00  7.12086787E+00
  35   35   35     Cl   17  --   1.47422429E+02  1.69692354E+01 -1.27026948E+00  7.12987552E+00
  36   36   36     Cl   17  --   1.49748873E+02  1.71323349E+01 -1.30607742E+00  7.12425947E+00
  37   37   37     K    19  --   2.32548490E+02  1.81478802E+01  1.69104912E+00  8.75865457E+00
  38   38   38     K    19  --   2.30678951E+02  2.14113003E+01  1.71282006E+00  8.76717471E+00
  39   39   39     K    19  --   2.32194000E+02  1.90237693E+01  1.70281901E+00  8.76273578E+00
  40   40   40     K    19  --   2.32415242E+02  1.82676005E+01  1.71104724E+00  8.76411208E+00
  41   41   41     V    23  --   1.48643736E+02  2.26252480E+01  2.37914961E+00  1.29137344E+01
  42   42   42     V    23  --   1.48777581E+02  2.22222977E+01  2.38669225E+00  1.29130643E+01
  43   43   43     V    23  --   1.49222146E+02  2.21754487E+01  2.36855188E+00  1.29089551E+01
  44   44   44     V    23  --   1.47920006E+02  2.26228630E+01  2.38629047E+00  1.29156651E+01
  45   45   45     V    23  --   1.47676766E+02  2.40524973E+01  2.37405055E+00  1.29153218E+01
  46   46   46     V    23  --   1.46506839E+02  2.23712432E+01  2.40393320E+00  1.29233515E+01
  47   47   47     V    23  --   1.47193649E+02  2.23962288E+01  2.38973621E+00  1.29209604E+01
  48   48   48     V    23  --   1.47435228E+02  2.22192127E+01  2.37154642E+00  1.29157725E+01
  49   49   49     V    23  --   1.50899899E+02  2.23050659E+01  2.33951048E+00  1.28992318E+01
  50   50   50     V    23  --   1.48610375E+02  2.26910449E+01  2.35316399E+00  1.29109527E+01
  51   51   51     V    23  --   1.48781003E+02  2.22252171E+01  2.35472505E+00  1.29082046E+01
  52   52   52     V    23  --   1.48762454E+02  2.32944514E+01  2.37628351E+00  1.29105914E+01
  53   53   53     Rb   37  --   2.57073288E+02  3.52928272E+01  1.75458239E+00  8.77210555E+00
  54   54   54     Rb   37  --   2.58396929E+02  3.53525753E+01  1.76324673E+00  8.77169860E+00
  55   55   55     Rb   37  --   2.58981428E+02  3.54984763E+01  1.72516466E+00  8.76136274E+00
  56   56   56     Rb   37  --   2.59031726E+02  3.59085510E+01  1.74400372E+00  8.76595232E+00
  57   57   57     Tl   81  --   2.55299660E+02  8.07936236E+01  1.06745165E+00  1.46251266E+01
  58   58   58     Tl   81  --   2.54818328E+02  7.42472179E+01  1.07609385E+00  1.46273112E+01
  59   59   59     Tl   81  --   2.57522811E+02  7.57884862E+01  1.02411221E+00  1.46076618E+01
  60   60   60     Tl   81  --   2.53748156E+02  7.75135889E+01  1.04337172E+00  1.46201786E+01
------------------------------------------------------------------------------------------------
  Sum                            1.00954057E+04  1.41715623E+03 -6.11678930E-10  5.40000000E+02
```

critic2 took 55.1 s, reading the grids included, with 16 threads (Intel(R) Xeon(R) Processor @ 2.80GHz).

| Element | Valence | Mean N | Hirshfeld charge (e) | Bader charge (e) |
| --- | --- | --- | --- | --- |
| Rb | 9 | 8.768 | +0.232 | +0.879 |
| K | 9 | 8.763 | +0.237 | +0.890 |
| Tl | 15 | 14.620 | +0.380 | +0.801 |
| V | 13 | 12.913 | +0.087 | +1.404 |
| Cl | 7 | 7.123 | -0.123 | -0.754 |

The nominal charges are oxidation states that were assumed with the composition, and not calculated, so they need not be this structure's. Against them the mean Bader charges are Rb +0.88 for +1 (88%), K +0.89 for +1 (89%), Tl +0.80 for +1 (80%), V +1.40 for +2 (70%) and Cl -0.75 for -1 (75%).

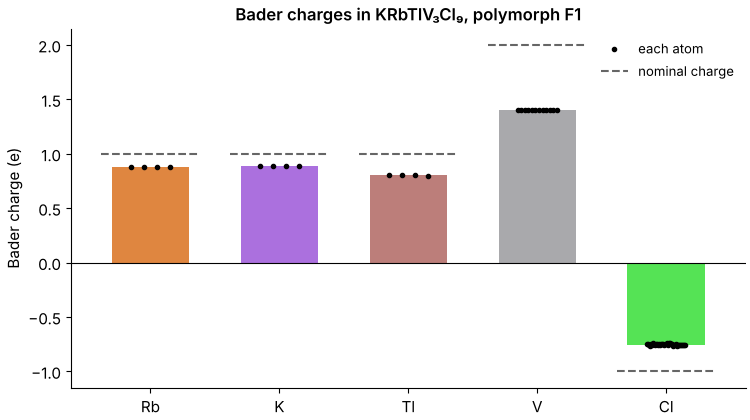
Ordering F1-1996 (P1). The Bader charge of each atom (dots) and each element's mean (bars), with the assumed nominal charges (dashed).

Neighbours are pairs with no third atom in the sphere that they span, and within 1.2 times either atom's nearest distance, with each distance scaled by the two covalent radii. A contact with under a fifth of the density of the densest one between the same elements is left out, as is one whose line dips twice. Along each pair's straight line the density of all electrons was interpolated, and its least value found. That lies close to the bond critical point of an unbent bond. It is low where closed shells touch, and higher where electrons are shared. Its place divides the distance into two radii.

| Pair | Distance (Å) | In the cell | Least density (e/Å³) | First radius (Å) | Second radius (Å) |
| --- | --- | --- | --- | --- | --- |
| V5–Cl19 | 2.465 | 1 | 0.302 | 1.08 | 1.38 |
| V6–Cl22 | 2.466 | 1 | 0.301 | 1.09 | 1.38 |
| V10–Cl34 | 2.467 | 1 | 0.300 | 1.09 | 1.38 |
| V11–Cl31 | 2.468 | 1 | 0.295 | 1.09 | 1.38 |
| V7–Cl5 | 2.469 | 1 | 0.299 | 1.09 | 1.38 |
| V8–Cl30 | 2.471 | 1 | 0.297 | 1.09 | 1.38 |
| V1–Cl7 | 2.472 | 1 | 0.297 | 1.09 | 1.38 |
| V3–Cl29 | 2.472 | 1 | 0.297 | 1.09 | 1.38 |
| V2–Cl10 | 2.473 | 1 | 0.296 | 1.09 | 1.38 |
| V10–Cl30 | 2.473 | 1 | 0.291 | 1.09 | 1.38 |
| V12–Cl6 | 2.473 | 1 | 0.297 | 1.09 | 1.38 |
| V11–Cl17 | 2.475 | 1 | 0.294 | 1.09 | 1.39 |
| V3–Cl26 | 2.476 | 1 | 0.293 | 1.09 | 1.39 |
| V4–Cl21 | 2.476 | 1 | 0.294 | 1.09 | 1.39 |
| V6–Cl18 | 2.476 | 1 | 0.289 | 1.09 | 1.39 |
| V9–Cl31 | 2.476 | 1 | 0.295 | 1.09 | 1.39 |
| V11–Cl20 | 2.476 | 1 | 0.293 | 1.09 | 1.39 |
| V1–Cl1 | 2.477 | 1 | 0.293 | 1.09 | 1.39 |
| V2–Cl9 | 2.477 | 1 | 0.290 | 1.09 | 1.39 |
| V2–Cl3 | 2.477 | 1 | 0.293 | 1.09 | 1.39 |
| V5–Cl17 | 2.477 | 1 | 0.289 | 1.09 | 1.39 |
| V7–Cl2 | 2.477 | 1 | 0.293 | 1.09 | 1.39 |
| V8–Cl35 | 2.477 | 1 | 0.293 | 1.09 | 1.39 |
| V10–Cl27 | 2.477 | 1 | 0.293 | 1.09 | 1.39 |
| V10–Cl36 | 2.477 | 1 | 0.293 | 1.09 | 1.39 |
| V4–Cl18 | 2.478 | 1 | 0.292 | 1.09 | 1.39 |
| V6–Cl23 | 2.478 | 1 | 0.289 | 1.09 | 1.39 |
| V7–Cl8 | 2.478 | 1 | 0.292 | 1.09 | 1.39 |
| V8–Cl22 | 2.478 | 1 | 0.288 | 1.09 | 1.39 |
| V1–Cl4 | 2.479 | 1 | 0.292 | 1.09 | 1.39 |
| V3–Cl32 | 2.479 | 1 | 0.291 | 1.09 | 1.39 |
| V5–Cl16 | 2.479 | 1 | 0.291 | 1.09 | 1.39 |
| V6–Cl24 | 2.479 | 1 | 0.291 | 1.09 | 1.39 |
| V11–Cl14 | 2.479 | 1 | 0.291 | 1.09 | 1.39 |
| V3–Cl1 | 2.480 | 1 | 0.288 | 1.09 | 1.39 |
| V4–Cl23 | 2.480 | 1 | 0.291 | 1.09 | 1.39 |
| V7–Cl16 | 2.480 | 1 | 0.288 | 1.09 | 1.39 |
| V7–Cl19 | 2.480 | 1 | 0.287 | 1.09 | 1.39 |
| V8–Cl33 | 2.480 | 1 | 0.290 | 1.09 | 1.39 |
| V8–Cl24 | 2.480 | 1 | 0.288 | 1.09 | 1.39 |
| V9–Cl25 | 2.480 | 1 | 0.291 | 1.09 | 1.39 |
| V12–Cl11 | 2.480 | 1 | 0.290 | 1.09 | 1.39 |
| V12–Cl9 | 2.480 | 1 | 0.291 | 1.09 | 1.39 |
| V12–Cl27 | 2.481 | 1 | 0.288 | 1.09 | 1.39 |
| V2–Cl12 | 2.482 | 1 | 0.289 | 1.09 | 1.39 |
| V6–Cl15 | 2.483 | 1 | 0.288 | 1.09 | 1.39 |
| V7–Cl13 | 2.483 | 1 | 0.286 | 1.09 | 1.39 |
| V11–Cl28 | 2.483 | 1 | 0.286 | 1.09 | 1.39 |
| V3–Cl7 | 2.484 | 1 | 0.284 | 1.09 | 1.39 |
| V9–Cl28 | 2.484 | 1 | 0.288 | 1.09 | 1.39 |
| V1–Cl2 | 2.485 | 1 | 0.284 | 1.09 | 1.39 |
| V5–Cl13 | 2.486 | 1 | 0.286 | 1.09 | 1.39 |
| V9–Cl32 | 2.486 | 1 | 0.284 | 1.09 | 1.39 |
| V1–Cl5 | 2.487 | 1 | 0.283 | 1.09 | 1.39 |
| V2–Cl11 | 2.488 | 1 | 0.282 | 1.09 | 1.39 |
| V4–Cl10 | 2.489 | 1 | 0.281 | 1.10 | 1.39 |
| V6–Cl21 | 2.489 | 1 | 0.282 | 1.10 | 1.39 |
| V10–Cl33 | 2.489 | 1 | 0.282 | 1.10 | 1.39 |
| V10–Cl35 | 2.489 | 1 | 0.282 | 1.10 | 1.39 |
| V1–Cl8 | 2.491 | 1 | 0.280 | 1.10 | 1.39 |
| V4–Cl12 | 2.491 | 1 | 0.280 | 1.10 | 1.39 |
| V4–Cl3 | 2.491 | 1 | 0.280 | 1.10 | 1.39 |
| V5–Cl14 | 2.491 | 1 | 0.280 | 1.10 | 1.39 |
| V8–Cl15 | 2.491 | 1 | 0.280 | 1.10 | 1.39 |
| V9–Cl26 | 2.491 | 1 | 0.280 | 1.10 | 1.39 |
| V12–Cl36 | 2.491 | 1 | 0.280 | 1.10 | 1.39 |
| V3–Cl4 | 2.492 | 1 | 0.280 | 1.10 | 1.40 |
| V5–Cl20 | 2.492 | 1 | 0.280 | 1.10 | 1.40 |
| V11–Cl25 | 2.492 | 1 | 0.280 | 1.10 | 1.40 |
| V2–Cl6 | 2.493 | 1 | 0.279 | 1.10 | 1.40 |
| V12–Cl34 | 2.493 | 1 | 0.278 | 1.10 | 1.40 |
| V9–Cl29 | 2.497 | 1 | 0.276 | 1.10 | 1.40 |
| V10–V12 | 3.094 | 1 | 0.126 | 1.55 | 1.55 |
| V1–V7 | 3.095 | 1 | 0.126 | 1.55 | 1.55 |
| V10–V8 | 3.096 | 1 | 0.127 | 1.55 | 1.55 |
| V6–V8 | 3.097 | 1 | 0.126 | 1.55 | 1.55 |
| V5–V7 | 3.098 | 1 | 0.126 | 1.55 | 1.55 |
| V1–V3 | 3.099 | 1 | 0.126 | 1.55 | 1.55 |
| V11–V5 | 3.100 | 1 | 0.126 | 1.55 | 1.55 |
| V2–V4 | 3.104 | 1 | 0.125 | 1.55 | 1.55 |
| V3–V9 | 3.104 | 1 | 0.125 | 1.55 | 1.55 |
| V12–V2 | 3.104 | 1 | 0.125 | 1.55 | 1.55 |
| V11–V9 | 3.107 | 1 | 0.125 | 1.55 | 1.55 |
| V4–V6 | 3.109 | 1 | 0.125 | 1.55 | 1.55 |
| Tl1–Cl22 | 3.219 | 1 | 0.107 | 1.61 | 1.61 |
| Tl4–Cl19 | 3.220 | 1 | 0.107 | 1.61 | 1.61 |
| Tl2–Cl7 | 3.225 | 1 | 0.106 | 1.61 | 1.61 |
| Tl3–Cl5 | 3.265 | 1 | 0.098 | 1.63 | 1.63 |
| Tl1–Cl2 | 3.309 | 1 | 0.089 | 1.65 | 1.65 |
| Tl1–Cl32 | 3.309 | 1 | 0.090 | 1.65 | 1.65 |
| Tl4–Cl33 | 3.317 | 1 | 0.088 | 1.66 | 1.66 |
| Tl4–Cl11 | 3.321 | 1 | 0.088 | 1.66 | 1.66 |
| Tl2–Cl21 | 3.325 | 1 | 0.087 | 1.66 | 1.66 |
| Tl3–Cl12 | 3.332 | 1 | 0.086 | 1.67 | 1.67 |
| Tl2–Cl35 | 3.341 | 1 | 0.084 | 1.67 | 1.67 |
| Tl3–Cl15 | 3.359 | 1 | 0.081 | 1.68 | 1.68 |
| Tl4–Cl24 | 3.381 | 1 | 0.083 | 1.69 | 1.69 |
| Tl2–Cl8 | 3.386 | 1 | 0.082 | 1.69 | 1.69 |
| Tl2–Cl15 | 3.387 | 1 | 0.082 | 1.69 | 1.69 |
| Tl1–Cl16 | 3.393 | 1 | 0.081 | 1.70 | 1.70 |
| Tl3–Cl9 | 3.409 | 1 | 0.079 | 1.70 | 1.70 |
| Tl4–Cl20 | 3.409 | 1 | 0.078 | 1.70 | 1.70 |
| Tl4–Cl27 | 3.410 | 1 | 0.079 | 1.71 | 1.71 |
| Tl4–Cl14 | 3.412 | 1 | 0.078 | 1.71 | 1.71 |
| Tl1–Cl21 | 3.415 | 1 | 0.077 | 1.71 | 1.71 |
| Tl2–Cl12 | 3.422 | 1 | 0.077 | 1.71 | 1.71 |
| Tl1–Cl1 | 3.424 | 1 | 0.077 | 1.71 | 1.71 |
| Tl1–Cl23 | 3.431 | 1 | 0.075 | 1.72 | 1.72 |
| Tl2–Cl2 | 3.439 | 1 | 0.074 | 1.72 | 1.72 |
| Tl3–Cl23 | 3.440 | 1 | 0.074 | 1.72 | 1.72 |
| Tl3–Cl16 | 3.440 | 1 | 0.074 | 1.72 | 1.72 |
| Tl3–Cl18 | 3.454 | 1 | 0.072 | 1.73 | 1.73 |
| Tl4–Cl34 | 3.463 | 1 | 0.071 | 1.73 | 1.73 |
| Tl3–Cl6 | 3.467 | 1 | 0.070 | 1.73 | 1.73 |
| Tl2–Cl10 | 3.469 | 1 | 0.070 | 1.73 | 1.73 |
| Tl2–Cl22 | 3.476 | 1 | 0.069 | 1.74 | 1.74 |
| Tl1–Cl19 | 3.477 | 1 | 0.069 | 1.74 | 1.74 |
| Tl3–Cl13 | 3.479 | 1 | 0.069 | 1.74 | 1.74 |
| Tl4–Cl22 | 3.482 | 1 | 0.068 | 1.74 | 1.74 |
| Tl1–Cl7 | 3.489 | 1 | 0.067 | 1.74 | 1.74 |
| Rb1–Cl31 | 3.226 | 1 | 0.083 | 1.58 | 1.65 |
| Rb3–Cl30 | 3.270 | 1 | 0.076 | 1.60 | 1.67 |
| Rb2–Cl18 | 3.274 | 1 | 0.075 | 1.60 | 1.67 |
| Rb4–Cl17 | 3.280 | 1 | 0.074 | 1.61 | 1.67 |
| Rb1–Cl23 | 3.330 | 1 | 0.067 | 1.63 | 1.70 |
| Rb1–Cl9 | 3.345 | 1 | 0.065 | 1.64 | 1.71 |
| Rb2–Cl1 | 3.365 | 1 | 0.062 | 1.65 | 1.72 |
| Rb3–Cl28 | 3.366 | 1 | 0.062 | 1.65 | 1.72 |
| Rb4–Cl27 | 3.370 | 1 | 0.061 | 1.65 | 1.72 |
| Rb3–Cl13 | 3.376 | 1 | 0.060 | 1.65 | 1.72 |
| Rb2–Cl16 | 3.378 | 1 | 0.060 | 1.66 | 1.72 |
| Rb4–Cl24 | 3.383 | 1 | 0.060 | 1.66 | 1.73 |
| Rb3–Cl26 | 3.404 | 1 | 0.061 | 1.67 | 1.74 |
| Rb1–Cl3 | 3.412 | 1 | 0.060 | 1.67 | 1.74 |
| Rb2–Cl8 | 3.414 | 1 | 0.060 | 1.67 | 1.74 |
| Rb4–Cl21 | 3.422 | 1 | 0.059 | 1.68 | 1.75 |
| Rb1–Cl36 | 3.423 | 1 | 0.059 | 1.68 | 1.75 |
| Rb2–Cl14 | 3.423 | 1 | 0.059 | 1.68 | 1.75 |
| Rb4–Cl35 | 3.424 | 1 | 0.059 | 1.68 | 1.75 |
| Rb3–Cl20 | 3.446 | 1 | 0.056 | 1.69 | 1.76 |
| Rb3–Cl17 | 3.453 | 1 | 0.055 | 1.69 | 1.76 |
| Rb2–Cl3 | 3.463 | 1 | 0.054 | 1.70 | 1.77 |
| Rb1–Cl34 | 3.466 | 1 | 0.054 | 1.70 | 1.77 |
| Rb1–Cl26 | 3.468 | 1 | 0.054 | 1.70 | 1.77 |
| Rb1–Cl10 | 3.471 | 1 | 0.053 | 1.70 | 1.77 |
| Rb3–Cl24 | 3.471 | 1 | 0.053 | 1.70 | 1.77 |
| Rb3–Cl15 | 3.474 | 1 | 0.053 | 1.70 | 1.77 |
| Rb2–Cl12 | 3.478 | 1 | 0.052 | 1.70 | 1.77 |
| Rb2–Cl17 | 3.483 | 1 | 0.052 | 1.71 | 1.78 |
| Rb3–Cl29 | 3.488 | 1 | 0.052 | 1.71 | 1.78 |
| Rb4–Cl25 | 3.491 | 1 | 0.051 | 1.71 | 1.78 |
| Rb4–Cl30 | 3.492 | 1 | 0.051 | 1.71 | 1.78 |
| Rb4–Cl18 | 3.493 | 1 | 0.051 | 1.71 | 1.78 |
| Rb4–Cl28 | 3.494 | 1 | 0.051 | 1.71 | 1.78 |
| Rb2–Cl5 | 3.495 | 1 | 0.051 | 1.71 | 1.78 |
| Rb1–Cl32 | 3.505 | 1 | 0.050 | 1.72 | 1.79 |
| K3–Cl10 | 3.216 | 1 | 0.064 | 1.51 | 1.70 |
| K2–Cl34 | 3.231 | 1 | 0.062 | 1.52 | 1.71 |
| K4–Cl6 | 3.237 | 1 | 0.061 | 1.52 | 1.72 |
| K1–Cl29 | 3.243 | 1 | 0.060 | 1.52 | 1.72 |
| K2–Cl14 | 3.282 | 1 | 0.055 | 1.54 | 1.74 |
| K3–Cl20 | 3.290 | 1 | 0.054 | 1.55 | 1.74 |
| K3–Cl26 | 3.304 | 1 | 0.052 | 1.55 | 1.75 |
| K2–Cl8 | 3.308 | 1 | 0.052 | 1.55 | 1.75 |
| K4–Cl4 | 3.308 | 1 | 0.052 | 1.55 | 1.75 |
| K1–Cl36 | 3.312 | 1 | 0.051 | 1.56 | 1.76 |
| K1–Cl3 | 3.318 | 1 | 0.051 | 1.56 | 1.76 |
| K4–Cl25 | 3.322 | 1 | 0.051 | 1.56 | 1.76 |
| K2–Cl35 | 3.353 | 1 | 0.051 | 1.54 | 1.81 |
| K4–Cl32 | 3.383 | 1 | 0.048 | 1.56 | 1.83 |
| K2–Cl13 | 3.395 | 1 | 0.047 | 1.56 | 1.83 |
| K2–Cl33 | 3.398 | 1 | 0.046 | 1.56 | 1.83 |
| K4–Cl36 | 3.399 | 1 | 0.046 | 1.56 | 1.84 |
| K1–Cl11 | 3.401 | 1 | 0.046 | 1.56 | 1.84 |
| K1–Cl1 | 3.409 | 1 | 0.045 | 1.57 | 1.84 |
| K4–Cl2 | 3.417 | 1 | 0.045 | 1.57 | 1.85 |
| K4–Cl27 | 3.418 | 1 | 0.044 | 1.57 | 1.85 |
| K3–Cl25 | 3.421 | 1 | 0.044 | 1.57 | 1.85 |
| K3–Cl9 | 3.424 | 1 | 0.044 | 1.58 | 1.85 |
| K2–Cl28 | 3.426 | 1 | 0.044 | 1.58 | 1.85 |
| K1–Cl33 | 3.429 | 1 | 0.043 | 1.58 | 1.85 |
| K1–Cl4 | 3.429 | 1 | 0.043 | 1.58 | 1.85 |
| K3–Cl4 | 3.431 | 1 | 0.043 | 1.58 | 1.85 |
| K4–Cl5 | 3.433 | 1 | 0.043 | 1.58 | 1.85 |
| K3–Cl7 | 3.435 | 1 | 0.043 | 1.58 | 1.85 |
| K1–Cl30 | 3.437 | 1 | 0.043 | 1.58 | 1.86 |
| K3–Cl11 | 3.442 | 1 | 0.042 | 1.58 | 1.86 |
| K4–Cl29 | 3.451 | 1 | 0.041 | 1.59 | 1.86 |
| K3–Cl31 | 3.455 | 1 | 0.041 | 1.59 | 1.87 |
| K1–Cl6 | 3.466 | 1 | 0.040 | 1.59 | 1.87 |
| K2–Cl19 | 3.481 | 1 | 0.039 | 1.60 | 1.88 |
| K2–Cl31 | 3.503 | 1 | 0.037 | 1.61 | 1.89 |
| Tl4–V5 | 4.020 | 1 | 0.041 | 1.97 | 2.05 |
| Tl2–V1 | 4.031 | 1 | 0.041 | 1.98 | 2.06 |
| Tl1–V6 | 4.034 | 1 | 0.041 | 1.98 | 2.06 |
| Tl1–V7 | 4.061 | 1 | 0.038 | 1.99 | 2.07 |
| Tl4–V8 | 4.065 | 1 | 0.038 | 1.99 | 2.07 |
| Tl3–V2 | 4.067 | 1 | 0.038 | 1.99 | 2.07 |
| Tl4–V12 | 4.078 | 1 | 0.038 | 2.00 | 2.08 |
| Tl1–V3 | 4.082 | 1 | 0.038 | 2.00 | 2.08 |
| Tl3–V7 | 4.091 | 1 | 0.038 | 2.00 | 2.09 |
| Tl2–V4 | 4.100 | 1 | 0.037 | 2.01 | 2.09 |
| Tl2–V8 | 4.101 | 1 | 0.037 | 2.01 | 2.09 |
| Tl3–V6 | 4.114 | 1 | 0.036 | 2.02 | 2.10 |
| Rb1–V4 | 4.064 | 1 | 0.030 | 1.91 | 2.15 |
| Rb1–V12 | 4.087 | 1 | 0.030 | 1.92 | 2.17 |
| Rb3–V9 | 4.094 | 1 | 0.029 | 1.92 | 2.17 |
| Rb4–V10 | 4.105 | 1 | 0.029 | 1.89 | 2.22 |
| Rb2–V4 | 4.106 | 1 | 0.030 | 1.89 | 2.22 |
| Rb4–V11 | 4.108 | 1 | 0.030 | 1.89 | 2.22 |
| Rb2–V1 | 4.109 | 1 | 0.029 | 1.89 | 2.22 |
| Rb3–V5 | 4.117 | 1 | 0.029 | 1.89 | 2.22 |
| Rb2–V5 | 4.128 | 1 | 0.029 | 1.90 | 2.23 |
| Rb4–V6 | 4.128 | 1 | 0.029 | 1.90 | 2.23 |
| K2–V10 | 4.022 | 1 | 0.028 | 1.77 | 2.25 |
| K1–V3 | 4.044 | 1 | 0.027 | 1.78 | 2.26 |
| K4–V12 | 4.050 | 1 | 0.027 | 1.78 | 2.27 |
| K3–V11 | 4.073 | 1 | 0.025 | 1.79 | 2.28 |
| K4–V9 | 4.077 | 1 | 0.025 | 1.79 | 2.28 |
| K4–V1 | 4.079 | 1 | 0.025 | 1.75 | 2.33 |
| K1–V2 | 4.083 | 1 | 0.025 | 1.80 | 2.29 |
| K1–V10 | 4.090 | 1 | 0.025 | 1.76 | 2.33 |
| K3–V3 | 4.091 | 1 | 0.025 | 1.76 | 2.33 |
| K2–V11 | 4.101 | 1 | 0.025 | 1.76 | 2.34 |
| K2–V7 | 4.102 | 1 | 0.025 | 1.76 | 2.34 |

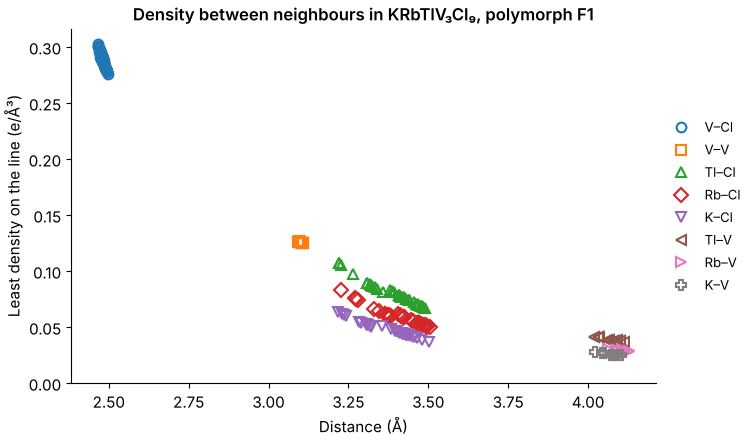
Ordering F1-1996 (P1). The least electron density on the straight line between each pair of neighbours, against their distance.

This is the density in e/Å³ along the densest contact of each pair of elements, against the share of the way from the first atom to the second.

| Share | V–Cl, 2.46 Å | V–V, 3.10 Å | Tl–Cl, 3.22 Å | Rb–Cl, 3.23 Å | K–Cl, 3.22 Å | Tl–V, 4.02 Å | Rb–V, 4.06 Å | K–V, 4.02 Å |
| --- | --- | --- | --- | --- | --- | --- | --- | --- |
| 0.15 | 10.4 | 8.97 | 15 | 5.51 | 3.98 | 7.27 | 2.78 | 2.8 |
| 0.20 | 5.94 | 3.65 | 5.64 | 2.44 | 2.4 | 2.13 | 1.34 | 1.16 |
| 0.25 | 2.71 | 1.38 | 2.12 | 1.37 | 1.16 | 0.723 | 0.571 | 0.41 |
| 0.30 | 1.16 | 0.557 | 0.881 | 0.708 | 0.51 | 0.288 | 0.224 | 0.142 |
| 0.35 | 0.538 | 0.275 | 0.413 | 0.344 | 0.22 | 0.13 | 0.0898 | 0.0552 |
| 0.40 | 0.332 | 0.174 | 0.215 | 0.17 | 0.104 | 0.0683 | 0.0429 | 0.0311 |
| 0.45 | 0.306 | 0.137 | 0.131 | 0.0983 | 0.0662 | 0.0457 | 0.0307 | 0.0283 |
| 0.50 | 0.366 | 0.127 | 0.107 | 0.0834 | 0.0695 | 0.0413 | 0.0319 | 0.0337 |
| 0.55 | 0.495 | 0.136 | 0.126 | 0.11 | 0.105 | 0.0469 | 0.0407 | 0.0444 |
| 0.60 | 0.7 | 0.174 | 0.193 | 0.183 | 0.183 | 0.0611 | 0.0563 | 0.0609 |
| 0.65 | 1 | 0.274 | 0.335 | 0.33 | 0.333 | 0.0901 | 0.085 | 0.0908 |
| 0.70 | 1.4 | 0.558 | 0.603 | 0.601 | 0.607 | 0.159 | 0.151 | 0.16 |
| 0.75 | 1.83 | 1.38 | 1.05 | 1.05 | 1.05 | 0.365 | 0.347 | 0.365 |
| 0.80 | 2.34 | 3.65 | 1.64 | 1.64 | 1.65 | 1.13 | 1.08 | 1.13 |
| 0.85 | 5.67 | 8.97 | 2.34 | 2.34 | 2.35 | 4.02 | 3.86 | 4.01 |

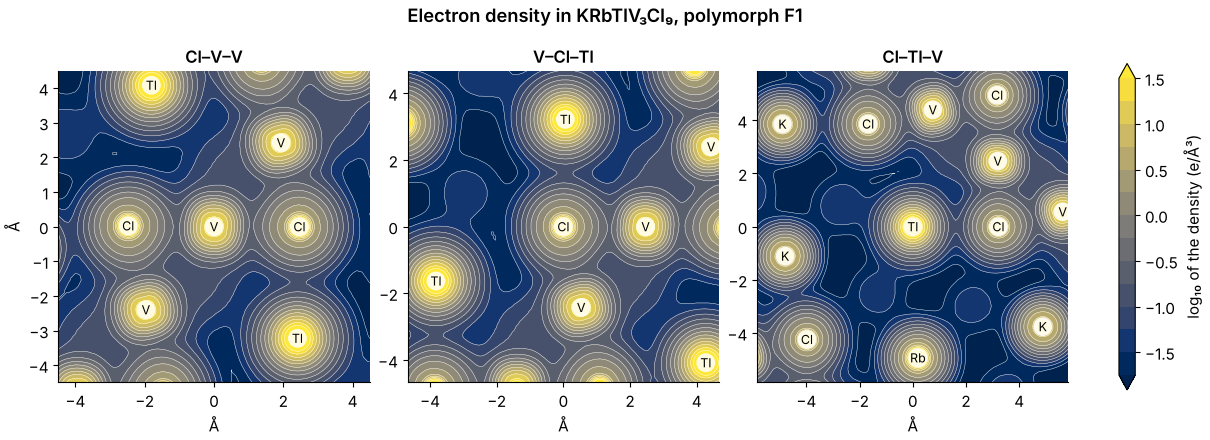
Ordering F1-1996 (P1). The density of all electrons in planes through Cl–V–V, V–Cl–Tl and Cl–Tl–V, with contours a quarter of a decade apart. Atoms within 0.35 Å of a plane are labelled.

The electron localisation function, ELF, is near 1 where electrons pair, 0.5 in a uniform gas, and near 0 between closed shells. It was found from the smooth valence orbitals, as the mean of the two spins', on a grid of 56×80×90 points, so it is only qualitative near a nucleus, and means nothing inside the cores. These are its values along the same lines.

| Share | V–Cl | V–V | Tl–Cl | Rb–Cl | K–Cl | Tl–V | Rb–V | K–V |
| --- | --- | --- | --- | --- | --- | --- | --- | --- |
| 0.25 | 0.59 | 0.61 | 0.28 | 0.89 | 0.86 | 0.41 | 0.83 | 0.73 |
| 0.30 | 0.37 | 0.33 | 0.39 | 0.85 | 0.76 | 0.36 | 0.62 | 0.34 |
| 0.35 | 0.13 | 0.19 | 0.37 | 0.69 | 0.45 | 0.23 | 0.19 | 0.04 |
| 0.40 | 0.05 | 0.11 | 0.25 | 0.29 | 0.09 | 0.09 | 0.03 | 0.01 |
| 0.45 | 0.14 | 0.09 | 0.12 | 0.06 | 0.02 | 0.03 | 0.01 | 0.01 |
| 0.50 | 0.40 | 0.08 | 0.07 | 0.04 | 0.04 | 0.03 | 0.02 | 0.03 |
| 0.55 | 0.69 | 0.09 | 0.15 | 0.15 | 0.27 | 0.04 | 0.04 | 0.04 |
| 0.60 | 0.84 | 0.11 | 0.45 | 0.52 | 0.63 | 0.06 | 0.07 | 0.07 |
| 0.65 | 0.87 | 0.19 | 0.72 | 0.76 | 0.79 | 0.10 | 0.10 | 0.10 |
| 0.70 | 0.87 | 0.34 | 0.83 | 0.84 | 0.85 | 0.16 | 0.16 | 0.16 |
| 0.75 | 0.84 | 0.62 | 0.87 | 0.87 | 0.87 | 0.29 | 0.28 | 0.28 |

| Pair | Mean ELF where the density is least |
| --- | --- |
| V–Cl | 0.09 |
| V–V | 0.08 |
| Tl–Cl | 0.05 |
| Rb–Cl | 0.03 |
| K–Cl | 0.02 |
| Tl–V | 0.02 |
| Rb–V | 0.01 |
| K–V | 0.01 |

Its maxima above 0.6 that lie over 0.45 Å from every nucleus mark bonding pairs, lone pairs, or the closed outer shell of an anion or a cation. One this close to a heavy atom can lie inside its core. In a void with almost no density the function is unreliable. Those over 0.5 Å beyond the nearest atom's covalent radius aren't listed. This is the highest beside each site.

| Nearest site | ELF | Fractional position | Distance (Å) | Next nearest | Its distance (Å) |
| --- | --- | --- | --- | --- | --- |
| Cl32 | 0.90 | 0.429 0.900 0.922 | 0.81 | Rb1 | 2.88 |
| Cl33 | 0.90 | 0.232 0.100 0.244 | 0.76 | K2 | 2.73 |
| Cl26 | 0.90 | 0.107 0.900 0.089 | 0.79 | Rb1 | 2.77 |
| Cl11 | 0.90 | 0.589 0.100 0.067 | 0.81 | K3 | 2.71 |
| Cl25 | 0.90 | 0.696 0.600 0.189 | 0.79 | Rb4 | 2.89 |
| Cl5 | 0.90 | 0.107 0.550 0.767 | 0.80 | V1 | 2.84 |
| Cl3 | 0.90 | 0.321 0.400 0.800 | 0.76 | Rb2 | 2.78 |
| Cl28 | 0.90 | 0.357 0.600 0.356 | 0.81 | Rb4 | 2.87 |
| Cl24 | 0.90 | 0.304 0.400 0.311 | 0.81 | Rb3 | 2.79 |
| Cl4 | 0.90 | 0.036 0.600 0.022 | 0.78 | K1 | 2.75 |
| Cl12 | 0.90 | 0.625 0.400 0.644 | 0.77 | Rb2 | 2.78 |
| Cl9 | 0.90 | 0.911 0.100 0.911 | 0.79 | K3 | 2.80 |
| Cl29 | 0.90 | 0.446 0.550 0.089 | 0.81 | K4 | 2.77 |
| Cl35 | 0.90 | 0.821 0.200 0.400 | 0.76 | Rb4 | 2.74 |
| Cl17 | 0.90 | 0.643 0.550 0.489 | 0.81 | Rb2 | 2.85 |
| Cl15 | 0.90 | 0.982 0.400 0.467 | 0.81 | Rb3 | 2.76 |
| Cl19 | 0.90 | 0.804 0.950 0.456 | 0.77 | V5 | 2.82 |
| Cl27 | 0.90 | 0.643 0.400 0.144 | 0.77 | K4 | 2.83 |
| Cl36 | 0.90 | 0.964 0.400 0.978 | 0.75 | K4 | 2.75 |
| Cl2 | 0.90 | 0.732 0.800 0.822 | 0.76 | K4 | 2.76 |
| Cl21 | 0.90 | 0.607 0.188 0.511 | 0.79 | Rb4 | 2.83 |
| Cl31 | 0.90 | 0.339 0.950 0.189 | 0.82 | K2 | 2.82 |
| Cl1 | 0.90 | 0.357 0.600 0.856 | 0.77 | K1 | 2.82 |
| Cl30 | 0.90 | 0.893 0.450 0.233 | 0.80 | V10 | 2.82 |
| Cl18 | 0.90 | 0.357 0.450 0.511 | 0.81 | Rb4 | 2.85 |
| Cl7 | 0.90 | 0.143 0.950 0.800 | 0.79 | V3 | 2.81 |
| Cl10 | 0.90 | 0.661 0.050 0.811 | 0.80 | Tl2 | 2.82 |
| Cl22 | 0.90 | 0.196 0.050 0.544 | 0.78 | Tl2 | 2.84 |
| Cl20 | 0.90 | 0.857 0.812 0.256 | 0.79 | Cl26 | 2.81 |
| Cl14 | 0.90 | 0.393 0.812 0.489 | 0.79 | Rb2 | 2.82 |
| Cl23 | 0.90 | 0.232 0.100 0.744 | 0.77 | Tl1 | 2.87 |
| Cl16 | 0.90 | 0.696 0.600 0.689 | 0.81 | Tl3 | 2.77 |
| Cl6 | 0.90 | 0.696 0.450 0.844 | 0.80 | Tl3 | 2.80 |
| Cl34 | 0.90 | 0.000 0.050 0.144 | 0.82 | Rb1 | 2.80 |
| Cl8 | 0.90 | 0.179 0.812 0.589 | 0.75 | Rb2 | 2.84 |
| Cl13 | 0.90 | 0.054 0.700 0.456 | 0.79 | K2 | 2.79 |
| Rb1 | 0.90 | 0.179 0.138 0.933 | 0.76 | Cl9 | 2.81 |
| Rb2 | 0.90 | 0.393 0.638 0.644 | 0.77 | Cl1 | 2.83 |
| Rb3 | 0.90 | 0.054 0.638 0.311 | 0.74 | Cl13 | 2.86 |
| Rb4 | 0.90 | 0.625 0.350 0.378 | 0.75 | Cl21 | 2.87 |
| K3 | 0.88 | 0.821 0.862 0.056 | 0.69 | Cl26 | 2.89 |
| K1 | 0.88 | 0.232 0.462 0.000 | 0.69 | Cl4 | 2.85 |
| K4 | 0.88 | 0.768 0.538 0.000 | 0.68 | Cl36 | 2.82 |
| K2 | 0.88 | 0.036 0.925 0.356 | 0.69 | Cl34 | 2.84 |
| V4 | 0.83 | 0.411 0.250 0.667 | 0.53 | Cl23 | 2.17 |
| V12 | 0.83 | 0.804 0.250 0.056 | 0.52 | Cl27 | 2.18 |
| V3 | 0.83 | 0.196 0.750 0.944 | 0.54 | Cl1 | 2.18 |
| V6 | 0.83 | 0.304 0.250 0.556 | 0.54 | Cl18 | 2.16 |
| V5 | 0.83 | 0.768 0.775 0.456 | 0.52 | Cl19 | 2.20 |
| V11 | 0.83 | 0.536 0.750 0.278 | 0.51 | Cl25 | 2.17 |
| V10 | 0.83 | 0.911 0.250 0.167 | 0.53 | Cl27 | 2.14 |
| V7 | 0.83 | 0.893 0.712 0.644 | 0.51 | Cl16 | 2.22 |
| V1 | 0.83 | 0.089 0.750 0.833 | 0.52 | Cl1 | 2.14 |
| V8 | 0.83 | 0.107 0.288 0.356 | 0.50 | Cl15 | 2.23 |
| V9 | 0.83 | 0.429 0.750 0.167 | 0.56 | Cl25 | 2.13 |
| V2 | 0.83 | 0.643 0.250 0.889 | 0.56 | Cl9 | 2.14 |

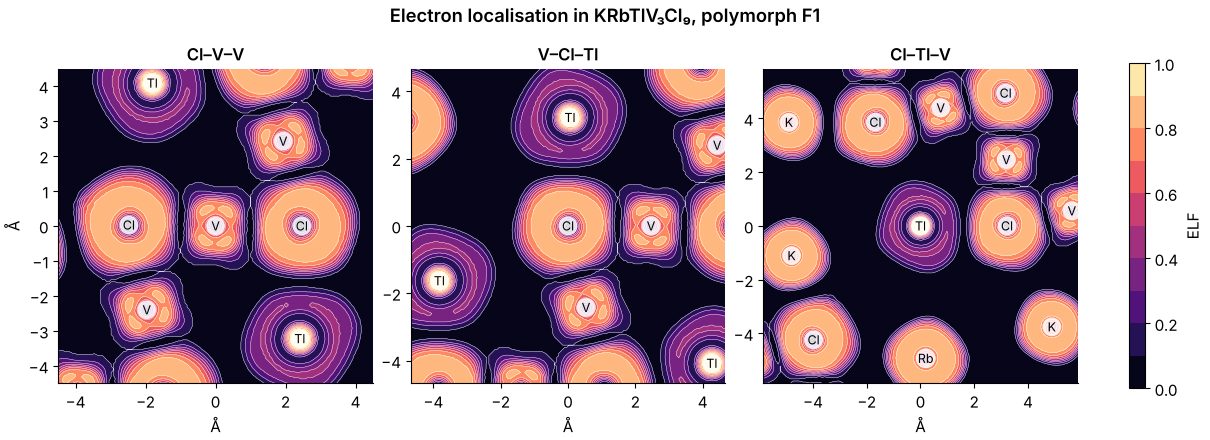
Ordering F1-1996 (P1). The electron localisation function of the valence electrons in planes through Cl–V–V, V–Cl–Tl and Cl–Tl–V. Atoms within 0.35 Å of a plane are labelled, and values inside their cores mean nothing. Any specks or ragged edges where the density is low are numerical noise.

VASP averages an electron's electrostatic energy in the smooth density over a small sphere round each nucleus. Between atoms of one element, a lower energy tends to bind the core electrons more tightly. It isn't a core level, which also feels exchange and correlation, and the true shape of the atom's own shells inside its sphere. So calculated core levels can split by more or less. These are VASP's values in eV, with the atoms in order of atomic number.

```
 average (electrostatic) potential at core
       1-150.5821       2-150.6065       3-150.5654       4-150.5676       5-150.5886
       6-150.5840       7-150.6148       8-150.6051       9-150.5914      10-150.5783
      11-150.5942      12-150.6224      13-150.5958      14-150.5895      15-150.6211
      16-150.6109      17-150.5748      18-150.6032      19-150.6021      20-150.5926
      21-150.6108      22-150.6257      23-150.6093      24-150.5846      25-150.5639
      26-150.5637      27-150.5753      28-150.5752      29-150.5618      30-150.5729
      31-150.5514      32-150.5750      33-150.5987      34-150.5832      35-150.5929
      36-150.5596      37 -83.2553      38 -83.2393      39 -83.2455      40 -83.2235
      41-101.2239      42-101.2227      43-101.2049      44-101.2508      45-101.2363
      46-101.2249      47-101.2082      48-101.2206      49-101.2308      50-101.1997
      51-101.2029      52-101.2260      53 -57.6349      54 -57.6806      55 -57.6797
      56 -57.7061      57 -55.7045      58 -55.7011      59 -55.7663      60 -55.6845
```

| Site | Energy at the core (eV) | Below the element's mean (eV) | Madelung potential of the Bader charges (V) | Of the nominal charges (V) |
| --- | --- | --- | --- | --- |
| Rb1 | -57.635 | -0.04 | -6.85 | -8.20 |
| K1 | -83.255 | +0.01 | -6.98 | -8.32 |
| Rb2 | -57.681 | +0.01 | -6.82 | -8.16 |
| K2 | -83.239 | 0.00 | -7.01 | -8.33 |
| Rb3 | -57.680 | 0.00 | -6.80 | -8.17 |
| K3 | -83.246 | 0.00 | -7.02 | -8.37 |
| Rb4 | -57.706 | +0.03 | -6.79 | -8.11 |
| K4 | -83.224 | -0.02 | -7.04 | -8.40 |
| Tl1 | -55.705 | -0.01 | -6.57 | -8.25 |
| Tl2 | -55.701 | -0.01 | -6.58 | -8.26 |
| Tl3 | -55.766 | +0.05 | -6.52 | -8.20 |
| Tl4 | -55.684 | -0.03 | -6.56 | -8.27 |
| V1 | -101.224 | 0.00 | -11.32 | -15.61 |
| V2 | -101.223 | 0.00 | -11.34 | -15.60 |
| V3 | -101.205 | -0.02 | -11.35 | -15.65 |
| V4 | -101.251 | +0.03 | -11.31 | -15.55 |
| V5 | -101.236 | +0.02 | -11.34 | -15.58 |
| V6 | -101.225 | 0.00 | -11.36 | -15.60 |
| V7 | -101.208 | -0.01 | -11.36 | -15.63 |
| V8 | -101.221 | 0.00 | -11.30 | -15.57 |
| V9 | -101.231 | +0.01 | -11.33 | -15.62 |
| V10 | -101.200 | -0.02 | -11.29 | -15.58 |
| V11 | -101.203 | -0.02 | -11.34 | -15.62 |
| V12 | -101.226 | +0.01 | -11.32 | -15.58 |
| Cl1 | -150.582 | -0.01 | +7.08 | +9.59 |
| Cl2 | -150.607 | +0.02 | +6.93 | +9.54 |
| Cl3 | -150.565 | -0.02 | +7.18 | +9.62 |
| Cl4 | -150.568 | -0.02 | +7.19 | +9.51 |
| Cl5 | -150.589 | 0.00 | +7.05 | +9.58 |
| Cl6 | -150.584 | 0.00 | +7.07 | +9.55 |
| Cl7 | -150.615 | +0.03 | +6.96 | +9.61 |
| Cl8 | -150.605 | +0.02 | +7.09 | +9.64 |
| Cl9 | -150.591 | 0.00 | +7.07 | +9.64 |
| Cl10 | -150.578 | -0.01 | +7.05 | +9.60 |
| Cl11 | -150.594 | +0.01 | +7.09 | +9.57 |
| Cl12 | -150.622 | +0.03 | +7.01 | +9.63 |
| Cl13 | -150.596 | +0.01 | +7.11 | +9.59 |
| Cl14 | -150.589 | 0.00 | +7.07 | +9.62 |
| Cl15 | -150.621 | +0.03 | +7.01 | +9.64 |
| Cl16 | -150.611 | +0.02 | +6.97 | +9.59 |
| Cl17 | -150.575 | -0.01 | +7.22 | +9.70 |
| Cl18 | -150.603 | +0.01 | +7.14 | +9.69 |
| Cl19 | -150.602 | +0.01 | +6.91 | +9.61 |
| Cl20 | -150.593 | 0.00 | +7.09 | +9.58 |
| Cl21 | -150.611 | +0.02 | +6.94 | +9.63 |
| Cl22 | -150.626 | +0.04 | +6.87 | +9.66 |
| Cl23 | -150.609 | +0.02 | +6.97 | +9.66 |
| Cl24 | -150.585 | 0.00 | +7.10 | +9.62 |
| Cl25 | -150.564 | -0.02 | +7.18 | +9.54 |
| Cl26 | -150.564 | -0.03 | +7.19 | +9.58 |
| Cl27 | -150.575 | -0.01 | +7.07 | +9.59 |
| Cl28 | -150.575 | -0.01 | +7.22 | +9.61 |
| Cl29 | -150.562 | -0.03 | +7.17 | +9.54 |
| Cl30 | -150.573 | -0.02 | +7.23 | +9.66 |
| Cl31 | -150.551 | -0.04 | +7.14 | +9.60 |
| Cl32 | -150.575 | -0.01 | +7.03 | +9.53 |
| Cl33 | -150.599 | +0.01 | +7.09 | +9.60 |
| Cl34 | -150.583 | -0.01 | +7.11 | +9.62 |
| Cl35 | -150.593 | 0.00 | +7.09 | +9.66 |
| Cl36 | -150.560 | -0.03 | +7.18 | +9.60 |

The Madelung potentials are Ewald sums over point charges at the other nuclei. A higher one binds electrons more tightly, but it leaves out the atom's own charge and the shapes of its neighbours, so it need not follow small shifts. Their energy, E = ½ Σ qV, is -3.77 eV per atom with the Bader charges and -6.83 with the nominal ones.

### Ordering F1-975 (P1)

The cell has 60 atoms, and these vectors in Å, which fix the axes x, y and z and all fractional coordinates: a₁ = (9.2632, 0.0821, 0.0957); a₂ = (4.1403, 12.6388, 0.1638); a₃ = (3.0061, 5.0839, 12.8953). The density is that of r²SCAN+rVV10 in VASP at 600 eV, on a 2×2×2 mesh of k-points, and is tabulated on a grid of 144×192×216 points. A Hubbard U − J of 1 eV on the d shell of V is added, as calculated in VASP for this composition, chosen within the range tried to match HSE06's moment, and the structure is kept as it was relaxed, without a U and with the relaxation's own spins. The spins are parallel, as in the relaxation, which need not be the lowest order.

```
       N       E                     dE             d eps       ncg     rms          rms(c)
DAV:   1     0.109191531747E+05    0.10919E+05   -0.23560E+05 11820   0.177E+03
DAV:   2     0.209905485621E+04   -0.88201E+04   -0.83892E+04 17505   0.103E+03
DAV:   3    -0.461495164664E+03   -0.25606E+04   -0.24406E+04 22005   0.633E+02
DAV:   4    -0.910982466274E+03   -0.44949E+03   -0.43698E+03 22080   0.251E+02
DAV:   5    -0.979292702793E+03   -0.68310E+02   -0.66039E+02 22080   0.130E+02
DAV:   6    -0.995562080580E+03   -0.16269E+02   -0.15503E+02 22080   0.553E+01    0.713E+02
DAV:   7    -0.788078504133E+03    0.20748E+03   -0.26872E+02 19350   0.749E+01    0.264E+01
DAV:   8    -0.797634074308E+03   -0.95556E+01   -0.92169E+01 21480   0.344E+01    0.234E+01
DAV:   9    -0.803700092954E+03   -0.60660E+01   -0.35250E+01 22080   0.175E+01    0.107E+02
DAV:  10    -0.806550806992E+03   -0.28507E+01   -0.13263E+01 21540   0.137E+01    0.830E+01
DAV:  11    -0.807546229491E+03   -0.99542E+00   -0.66130E+00 21060   0.897E+00    0.537E+01
DAV:  12    -0.807947731175E+03   -0.40150E+00   -0.32259E+00 21360   0.599E+00    0.235E+01
DAV:  13    -0.808107323396E+03   -0.15959E+00   -0.92616E-01 21960   0.334E+00    0.172E+01
DAV:  14    -0.808118742608E+03   -0.11419E-01   -0.26353E-01 21600   0.171E+00    0.109E+01
DAV:  15    -0.808114726022E+03    0.40166E-02   -0.12433E-01 21630   0.116E+00    0.496E+00
DAV:  16    -0.808119500861E+03   -0.47748E-02   -0.45922E-02 21225   0.786E-01    0.897E-01
DAV:  17    -0.808120766394E+03   -0.12655E-02   -0.15342E-02 21870   0.384E-01    0.878E-01
DAV:  18    -0.808121218350E+03   -0.45196E-03   -0.64390E-03 21765   0.293E-01    0.564E-01
DAV:  19    -0.808121223552E+03   -0.52019E-05   -0.38045E-03 21495   0.249E-01    0.694E-01
DAV:  20    -0.808121298106E+03   -0.74554E-04   -0.20569E-03 22035   0.142E-01    0.105E+00
DAV:  21    -0.808121332254E+03   -0.34148E-04   -0.53725E-04 16830   0.987E-02    0.102E+00
DAV:  22    -0.808121324791E+03    0.74629E-05   -0.19848E-04 11505   0.598E-02    0.707E-01
DAV:  23    -0.808121269814E+03    0.54977E-04   -0.23402E-04 14445   0.701E-02    0.876E-02
DAV:  24    -0.808121279918E+03   -0.10104E-04   -0.11964E-04 12540   0.577E-02
   1 F= -.80812128E+03 E0= -.80812128E+03  d E =-.153501E-70  mag=    35.9983
```

This is critic2's table, with the atoms in order of atomic number. Volumes are in bohr³, each of 0.14818 Å³. The last column has the valence electrons in each basin, and the columns cp, ncp and mult, which label the sites, aren't used. Nor are Pop and Lap, the sums of the whole density and its Laplacian, which the cusps spoil.

```
* Integrated atomic properties
# Integrable properties 1 to 4
# Id   cp   ncp   Name  Z   mult     Volume            Pop             Lap          electrons
  1    1    1      Cl   17  --   1.89314851E+02  1.77056650E+01  1.14039806E+00  7.74337100E+00
  2    2    2      Cl   17  --   1.91987298E+02  1.72920566E+01 -8.19038599E-01  7.74548421E+00
  3    3    3      Cl   17  --   1.95655348E+02  1.76574014E+01 -1.46007403E+00  7.75553442E+00
  4    4    4      Cl   17  --   1.93724003E+02  1.75964500E+01 -1.63688462E+00  7.75009175E+00
  5    5    5      Cl   17  --   1.95286285E+02  1.73441088E+01  4.87545543E+00  7.75229042E+00
  6    6    6      Cl   17  --   1.92244218E+02  1.81864157E+01  7.15314868E+00  7.74604401E+00
  7    7    7      Cl   17  --   1.97466849E+02  1.78858953E+01  1.07098471E+00  7.75375967E+00
  8    8    8      Cl   17  --   1.92540095E+02  1.77856194E+01  2.12869299E-01  7.75432346E+00
  9    9    9      Cl   17  --   2.01607217E+02  1.74047372E+01  5.42798318E-01  7.76148944E+00
  10   10   10     Cl   17  --   1.98692188E+02  1.76847267E+01  1.99315369E+00  7.75848973E+00
  11   11   11     Cl   17  --   1.96668794E+02  1.75701634E+01 -3.16514863E-01  7.75674058E+00
  12   12   12     Cl   17  --   2.02434011E+02  1.74609794E+01  3.83425023E-01  7.76534929E+00
  13   13   13     Cl   17  --   1.95896968E+02  1.77020374E+01 -2.79301261E-01  7.75503040E+00
  14   14   14     Cl   17  --   1.92145432E+02  1.89405319E+01  4.56369429E+00  7.75187628E+00
  15   15   15     Cl   17  --   2.01850728E+02  1.73132409E+01  5.34960934E-01  7.76362422E+00
  16   16   16     Cl   17  --   1.94089765E+02  1.78823287E+01  1.72338255E+00  7.75282788E+00
  17   17   17     Cl   17  --   1.96685754E+02  1.74172448E+01  2.50486296E+00  7.76121175E+00
  18   18   18     Cl   17  --   1.98880082E+02  1.75784675E+01  5.36164009E+00  7.76121468E+00
  19   19   19     Cl   17  --   1.92047308E+02  1.77717965E+01 -1.15667893E+00  7.74549047E+00
  20   20   20     Cl   17  --   1.97699738E+02  1.74628043E+01 -2.15736429E-01  7.76217398E+00
  21   21   21     Cl   17  --   1.96228737E+02  1.76953796E+01  6.63685712E-01  7.75334734E+00
  22   22   22     Cl   17  --   1.92594093E+02  1.84702180E+01 -3.51621230E+00  7.74786765E+00
  23   23   23     Cl   17  --   1.98006163E+02  1.73808059E+01 -4.29093442E-01  7.75445520E+00
  24   24   24     Cl   17  --   1.98957218E+02  1.76354958E+01  1.39174865E+00  7.76203737E+00
  25   25   25     Cl   17  --   1.96965094E+02  1.75572336E+01 -6.51074935E+00  7.75520888E+00
  26   26   26     Cl   17  --   1.97173147E+02  1.75109178E+01 -7.77843922E-01  7.76039447E+00
  27   27   27     Cl   17  --   1.94895470E+02  1.76998804E+01 -2.40307190E-01  7.75183537E+00
  28   28   28     Cl   17  --   1.95150431E+02  1.74922301E+01 -9.88502494E-01  7.75602334E+00
  29   29   29     Cl   17  --   1.90471028E+02  1.73007605E+01  2.13019044E+00  7.74530500E+00
  30   30   30     Cl   17  --   1.91814131E+02  1.76038308E+01 -9.85400639E-01  7.75097758E+00
  31   31   31     Cl   17  --   1.93197137E+02  1.81042392E+01  9.99776590E-01  7.75187345E+00
  32   32   32     Cl   17  --   1.91560588E+02  1.73889976E+01  2.71534672E+00  7.74525812E+00
  33   33   33     Cl   17  --   1.92147217E+02  1.73006626E+01 -1.19799908E-01  7.74722768E+00
  34   34   34     Cl   17  --   1.92739201E+02  1.76481618E+01  3.84460629E+00  7.74985629E+00
  35   35   35     Cl   17  --   1.95822416E+02  1.76834121E+01  2.03258232E-01  7.75499038E+00
  36   36   36     Cl   17  --   1.91863881E+02  1.75105663E+01 -1.81635868E-01  7.74834034E+00
  37   37   37     K    19  --   1.48756348E+02  1.76172838E+01 -3.63911438E-01  8.11195994E+00
  38   38   38     K    19  --   1.52443001E+02  1.78955952E+01 -9.63520667E-01  8.10786226E+00
  39   39   39     K    19  --   1.48663212E+02  1.79388020E+01 -4.32353279E-01  8.11227877E+00
  40   40   40     K    19  --   1.49335689E+02  1.86918146E+01 -9.42436116E-01  8.11190849E+00
  41   41   41     V    23  --   7.51597719E+01  2.15108318E+01 -5.60605190E+00  1.15955826E+01
  42   42   42     V    23  --   7.50216574E+01  2.16837653E+01 -5.83540502E+00  1.15963128E+01
  43   43   43     V    23  --   7.51161536E+01  2.08156506E+01  1.95245601E-01  1.15945147E+01
  44   44   44     V    23  --   7.54398945E+01  2.12068905E+01  5.13044046E-01  1.15964053E+01
  45   45   45     V    23  --   7.49030551E+01  2.11430597E+01 -1.31953657E+00  1.15965667E+01
  46   46   46     V    23  --   7.51089639E+01  2.22997301E+01 -2.80316975E+00  1.15951369E+01
  47   47   47     V    23  --   7.47539866E+01  2.14294766E+01  1.73754963E+00  1.15948454E+01
  48   48   48     V    23  --   7.49823115E+01  2.11249214E+01  9.32355068E-01  1.15970249E+01
  49   49   49     V    23  --   7.54191911E+01  2.07871379E+01 -1.38243557E+00  1.15954460E+01
  50   50   50     V    23  --   7.49090288E+01  2.15109725E+01 -3.01057418E+00  1.15941030E+01
  51   51   51     V    23  --   7.48513956E+01  2.07716346E+01  8.53102270E-01  1.15971620E+01
  52   52   52     V    23  --   7.50277968E+01  2.11930263E+01  1.42693480E+00  1.15969076E+01
  53   53   53     Rb   37  --   1.81398996E+02  3.46450850E+01 -6.44227003E-01  8.12267206E+00
  54   54   54     Rb   37  --   1.84676562E+02  3.48891824E+01 -5.75741718E-01  8.11881295E+00
  55   55   55     Rb   37  --   1.84852335E+02  3.47329212E+01 -5.74263466E-01  8.11897467E+00
  56   56   56     Rb   37  --   1.84870992E+02  3.48542885E+01  3.50733293E-01  8.11942019E+00
  57   57   57     Tl   81  --   2.06708344E+02  8.81959125E+01 -4.08779769E+00  1.42004958E+01
  58   58   58     Tl   81  --   2.10389522E+02  7.58940298E+01 -6.62410211E-01  1.41966256E+01
  59   59   59     Tl   81  --   2.07164692E+02  7.55983126E+01 -4.97369314E-01  1.42006351E+01
  60   60   60     Tl   81  --   2.09375852E+02  7.87830102E+01 -6.83373624E-01  1.41969291E+01
------------------------------------------------------------------------------------------------
  Sum                            1.00958316E+04  1.42083880E+03  1.76014758E-12  5.39999999E+02
```

critic2 took 14.9 s, reading the grids included, with 16 threads (AMD EPYC).

The basins hold 540.000 of the cell's 540 valence electrons, and fill 1496.05 of its 1496.05 Å³. An atom's charge is the valence count that the calculation gives it, less the electrons N in its basin. Its radius is that of a sphere of the basin's volume.

The moments are sums of VASP's spin density in soft-edged spheres round the atoms, as large as can be without overlapping (radii V 1.12 Å). They miss the spin between the spheres, so they can lie below VASP's projected moments.

| Site | Atoms | Fractional position | Valence | N | Charge (e) | Volume (Å³) | Radius (Å) | Moment in a sphere (μB) |
| --- | --- | --- | --- | --- | --- | --- | --- | --- |
| Rb1 | 1 | 0.226 0.090 0.975 | 9 | 8.123 | +0.877 | 26.88 | 1.86 | 0.00 |
| Rb2 | 1 | 0.381 0.590 0.631 | 9 | 8.119 | +0.881 | 27.37 | 1.87 | 0.00 |
| K1 | 1 | 0.891 0.085 0.640 | 9 | 8.112 | +0.888 | 22.04 | 1.74 | 0.00 |
| K2 | 1 | 0.946 0.416 0.696 | 9 | 8.108 | +0.892 | 22.59 | 1.75 | 0.00 |
| Rb3 | 1 | 0.053 0.587 0.301 | 9 | 8.119 | +0.881 | 27.39 | 1.87 | 0.00 |
| K3 | 1 | 0.556 0.086 0.305 | 9 | 8.112 | +0.888 | 22.03 | 1.74 | 0.00 |
| K4 | 1 | 0.780 0.916 0.027 | 9 | 8.112 | +0.888 | 22.13 | 1.74 | 0.00 |
| Rb4 | 1 | 0.618 0.413 0.368 | 9 | 8.119 | +0.881 | 27.40 | 1.87 | 0.00 |
| Tl1 | 1 | 0.443 0.912 0.694 | 15 | 14.200 | +0.800 | 30.63 | 1.94 | 0.00 |
| Tl2 | 1 | 0.283 0.416 0.032 | 15 | 14.197 | +0.803 | 31.18 | 1.95 | 0.00 |
| Tl3 | 1 | 0.109 0.914 0.360 | 15 | 14.201 | +0.799 | 30.70 | 1.94 | 0.00 |
| Tl4 | 1 | 0.718 0.587 0.968 | 15 | 14.197 | +0.803 | 31.03 | 1.95 | 0.00 |
| V1 | 1 | 0.055 0.751 0.808 | 13 | 11.596 | +1.404 | 11.14 | 1.39 | +2.47 |
| V2 | 1 | 0.611 0.250 0.859 | 13 | 11.596 | +1.404 | 11.12 | 1.38 | +2.47 |
| V3 | 1 | 0.224 0.752 0.974 | 13 | 11.595 | +1.405 | 11.13 | 1.39 | +2.47 |
| V4 | 1 | 0.444 0.248 0.694 | 13 | 11.596 | +1.404 | 11.18 | 1.39 | +2.48 |
| V5 | 1 | 0.725 0.753 0.473 | 13 | 11.597 | +1.403 | 11.10 | 1.38 | +2.47 |
| V6 | 1 | 0.278 0.246 0.527 | 13 | 11.595 | +1.405 | 11.13 | 1.39 | +2.47 |
| V7 | 1 | 0.889 0.753 0.641 | 13 | 11.595 | +1.405 | 11.08 | 1.38 | +2.47 |
| V8 | 1 | 0.112 0.247 0.360 | 13 | 11.597 | +1.403 | 11.11 | 1.38 | +2.47 |
| V9 | 1 | 0.393 0.752 0.140 | 13 | 11.595 | +1.405 | 11.18 | 1.39 | +2.48 |
| V10 | 1 | 0.943 0.249 0.194 | 13 | 11.594 | +1.406 | 11.10 | 1.38 | +2.47 |
| V11 | 1 | 0.559 0.753 0.307 | 13 | 11.597 | +1.403 | 11.09 | 1.38 | +2.47 |
| V12 | 1 | 0.776 0.251 0.026 | 13 | 11.597 | +1.403 | 11.12 | 1.38 | +2.47 |
| Cl1 | 1 | 0.329 0.667 0.839 | 7 | 7.743 | -0.743 | 28.05 | 1.88 | +0.01 |
| Cl2 | 1 | 0.781 0.837 0.776 | 7 | 7.745 | -0.745 | 28.45 | 1.89 | +0.01 |
| Cl3 | 1 | 0.337 0.335 0.828 | 7 | 7.755 | -0.755 | 28.99 | 1.91 | +0.01 |
| Cl4 | 1 | 0.006 0.668 0.001 | 7 | 7.750 | -0.750 | 28.71 | 1.90 | +0.01 |
| Cl5 | 1 | 0.026 0.586 0.780 | 7 | 7.752 | -0.752 | 28.94 | 1.90 | +0.01 |
| Cl6 | 1 | 0.638 0.417 0.886 | 7 | 7.746 | -0.746 | 28.49 | 1.89 | +0.01 |
| Cl7 | 1 | 0.081 0.917 0.834 | 7 | 7.754 | -0.754 | 29.26 | 1.91 | +0.01 |
| Cl8 | 1 | 0.105 0.837 0.615 | 7 | 7.754 | -0.754 | 28.53 | 1.90 | +0.01 |
| Cl9 | 1 | 0.884 0.168 0.890 | 7 | 7.761 | -0.761 | 29.88 | 1.92 | +0.01 |
| Cl10 | 1 | 0.587 0.084 0.834 | 7 | 7.758 | -0.758 | 29.44 | 1.92 | +0.01 |
| Cl11 | 1 | 0.560 0.167 0.053 | 7 | 7.757 | -0.757 | 29.14 | 1.91 | +0.01 |
| Cl12 | 1 | 0.663 0.331 0.666 | 7 | 7.765 | -0.765 | 30.00 | 1.93 | +0.01 |
| Cl13 | 1 | 0.998 0.668 0.506 | 7 | 7.755 | -0.755 | 29.03 | 1.91 | +0.01 |
| Cl14 | 1 | 0.451 0.839 0.441 | 7 | 7.752 | -0.752 | 28.47 | 1.89 | +0.01 |
| Cl15 | 1 | 0.003 0.330 0.497 | 7 | 7.764 | -0.764 | 29.91 | 1.93 | +0.01 |
| Cl16 | 1 | 0.673 0.669 0.666 | 7 | 7.753 | -0.753 | 28.76 | 1.90 | +0.01 |
| Cl17 | 1 | 0.698 0.588 0.446 | 7 | 7.761 | -0.761 | 29.15 | 1.91 | +0.01 |
| Cl18 | 1 | 0.303 0.413 0.554 | 7 | 7.761 | -0.761 | 29.47 | 1.92 | +0.01 |
| Cl19 | 1 | 0.750 0.919 0.499 | 7 | 7.745 | -0.745 | 28.46 | 1.89 | +0.01 |
| Cl20 | 1 | 0.775 0.838 0.280 | 7 | 7.762 | -0.762 | 29.30 | 1.91 | +0.01 |
| Cl21 | 1 | 0.552 0.162 0.560 | 7 | 7.753 | -0.753 | 29.08 | 1.91 | +0.01 |
| Cl22 | 1 | 0.251 0.082 0.500 | 7 | 7.748 | -0.748 | 28.54 | 1.90 | +0.01 |
| Cl23 | 1 | 0.227 0.166 0.720 | 7 | 7.755 | -0.755 | 29.34 | 1.91 | +0.01 |
| Cl24 | 1 | 0.330 0.329 0.334 | 7 | 7.762 | -0.762 | 29.48 | 1.92 | +0.01 |
| Cl25 | 1 | 0.667 0.669 0.170 | 7 | 7.755 | -0.755 | 29.19 | 1.91 | +0.01 |
| Cl26 | 1 | 0.118 0.836 0.109 | 7 | 7.760 | -0.760 | 29.22 | 1.91 | +0.01 |
| Cl27 | 1 | 0.669 0.333 0.163 | 7 | 7.752 | -0.752 | 28.88 | 1.90 | +0.01 |
| Cl28 | 1 | 0.342 0.669 0.333 | 7 | 7.756 | -0.756 | 28.92 | 1.90 | +0.01 |
| Cl29 | 1 | 0.365 0.586 0.113 | 7 | 7.745 | -0.745 | 28.22 | 1.89 | +0.01 |
| Cl30 | 1 | 0.973 0.413 0.221 | 7 | 7.751 | -0.751 | 28.42 | 1.89 | +0.01 |
| Cl31 | 1 | 0.422 0.917 0.166 | 7 | 7.752 | -0.752 | 28.63 | 1.90 | +0.01 |
| Cl32 | 1 | 0.442 0.834 0.947 | 7 | 7.745 | -0.745 | 28.39 | 1.89 | +0.01 |
| Cl33 | 1 | 0.218 0.164 0.224 | 7 | 7.747 | -0.747 | 28.47 | 1.89 | +0.01 |
| Cl34 | 1 | 0.914 0.085 0.167 | 7 | 7.750 | -0.750 | 28.56 | 1.90 | +0.01 |
| Cl35 | 1 | 0.895 0.164 0.387 | 7 | 7.755 | -0.755 | 29.02 | 1.91 | +0.01 |
| Cl36 | 1 | 0.993 0.336 0.001 | 7 | 7.748 | -0.748 | 28.43 | 1.89 | +0.01 |

For an error bar the charges were found again in r²SCAN+U with lighter settings: 500 eV, a 1×1×1 mesh, a grid of 120×160×180 points and no rVV10.

```
* Integrated atomic properties
# Integrable properties 1 to 4
# Id   cp   ncp   Name  Z   mult     Volume            Pop             Lap          electrons
  1    1    1      Cl   17  --   1.89355755E+02  1.73859799E+01  1.02839539E+00  7.74619249E+00
  2    2    2      Cl   17  --   1.91979091E+02  1.73698557E+01 -4.04586087E+00  7.74770362E+00
  3    3    3      Cl   17  --   1.95601365E+02  1.72386311E+01  8.58521013E-01  7.75699696E+00
  4    4    4      Cl   17  --   1.93736516E+02  1.80716331E+01  3.38255083E+00  7.75233912E+00
  5    5    5      Cl   17  --   1.95306841E+02  1.78928156E+01  3.63740920E+00  7.75484450E+00
  6    6    6      Cl   17  --   1.92231536E+02  1.71373535E+01 -3.37953917E-01  7.74712914E+00
  7    7    7      Cl   17  --   1.97464422E+02  1.75024046E+01 -2.35085456E+00  7.75506301E+00
  8    8    8      Cl   17  --   1.92584231E+02  1.72552362E+01  7.36908101E+00  7.75687467E+00
  9    9    9      Cl   17  --   2.01561593E+02  1.88695293E+01  1.40818972E+00  7.76334122E+00
  10   10   10     Cl   17  --   1.98651705E+02  1.71832902E+01 -4.26578863E+00  7.75981163E+00
  11   11   11     Cl   17  --   1.96649972E+02  1.72882278E+01 -2.58505854E+00  7.75840668E+00
  12   12   12     Cl   17  --   2.02407826E+02  1.78230917E+01 -1.19948990E+00  7.76676374E+00
  13   13   13     Cl   17  --   1.95882806E+02  1.88823776E+01  5.94674718E+00  7.75741069E+00
  14   14   14     Cl   17  --   1.92140556E+02  1.74585057E+01 -3.77607697E+01  7.75355015E+00
  15   15   15     Cl   17  --   2.01818366E+02  1.71533980E+01 -5.40088749E-01  7.76507374E+00
  16   16   16     Cl   17  --   1.94105618E+02  1.84975435E+01 -2.68417602E+00  7.75527680E+00
  17   17   17     Cl   17  --   1.96653831E+02  1.79160244E+01 -1.34703807E+00  7.76273949E+00
  18   18   18     Cl   17  --   1.98838380E+02  1.80985410E+01  7.69134749E-01  7.76223027E+00
  19   19   19     Cl   17  --   1.92021483E+02  1.95904688E+01  2.80515473E+00  7.74651076E+00
  20   20   20     Cl   17  --   1.97717182E+02  1.81013447E+01  1.71439292E+00  7.76417216E+00
  21   21   21     Cl   17  --   1.96185494E+02  1.85984773E+01  2.77642418E+00  7.75485548E+00
  22   22   22     Cl   17  --   1.92595742E+02  1.99726065E+01  8.40700611E+00  7.74975567E+00
  23   23   23     Cl   17  --   1.97940927E+02  1.72389020E+01  3.52684684E+00  7.75560040E+00
  24   24   24     Cl   17  --   1.98945134E+02  1.72073127E+01 -7.36364727E+00  7.76384247E+00
  25   25   25     Cl   17  --   1.96948228E+02  1.80964065E+01 -4.27702759E+00  7.75756504E+00
  26   26   26     Cl   17  --   1.97174415E+02  1.73920621E+01 -1.97157879E+01  7.76313431E+00
  27   27   27     Cl   17  --   1.94926747E+02  1.71641066E+01  5.77255955E-01  7.75411863E+00
  28   28   28     Cl   17  --   1.95138971E+02  2.22594105E+01  1.17740851E+00  7.75786336E+00
  29   29   29     Cl   17  --   1.90479326E+02  1.78396091E+01  3.65122067E+00  7.74683408E+00
  30   30   30     Cl   17  --   1.91817663E+02  1.78776114E+01 -1.32802820E+01  7.75288139E+00
  31   31   31     Cl   17  --   1.93177312E+02  1.72301638E+01  1.25314487E-02  7.75376914E+00
  32   32   32     Cl   17  --   1.91532542E+02  1.73470175E+01  6.31324357E+00  7.74724068E+00
  33   33   33     Cl   17  --   1.92144431E+02  1.72336696E+01 -9.60216785E-01  7.74958937E+00
  34   34   34     Cl   17  --   1.92734558E+02  1.72689685E+01 -3.60821572E+00  7.75187790E+00
  35   35   35     Cl   17  --   1.95786595E+02  1.73756550E+01  2.49237522E+00  7.75658580E+00
  36   36   36     Cl   17  --   1.91848227E+02  1.85042165E+01  1.29247530E+00  7.74971332E+00
  37   37   37     K    19  --   1.48934314E+02  1.81739033E+01 -1.28640467E+00  8.10942216E+00
  38   38   38     K    19  --   1.52649782E+02  1.72244213E+01 -8.26479357E-01  8.10574103E+00
  39   39   39     K    19  --   1.48855222E+02  1.75530485E+01 -1.20846663E+00  8.11009467E+00
  40   40   40     K    19  --   1.49550393E+02  1.73857008E+01 -3.78107729E+00  8.11028574E+00
  41   41   41     V    23  --   7.50426447E+01  2.05466918E+01 -2.90340192E+00  1.15916549E+01
  42   42   42     V    23  --   7.49049376E+01  2.14148956E+01  4.85817031E+00  1.15928112E+01
  43   43   43     V    23  --   7.49993064E+01  2.10135139E+01  2.16183391E-01  1.15906271E+01
  44   44   44     V    23  --   7.53162991E+01  2.11270826E+01  9.83767883E-01  1.15924733E+01
  45   45   45     V    23  --   7.47804799E+01  2.10354477E+01 -9.35178298E+00  1.15926780E+01
  46   46   46     V    23  --   7.49864263E+01  2.05794443E+01 -1.18741220E+01  1.15913932E+01
  47   47   47     V    23  --   7.46310044E+01  2.04312864E+01 -8.27721906E-01  1.15906155E+01
  48   48   48     V    23  --   7.48605299E+01  2.05390812E+01  5.13073312E-01  1.15931046E+01
  49   49   49     V    23  --   7.53046386E+01  2.08731356E+01 -2.34913617E+00  1.15918143E+01
  50   50   50     V    23  --   7.47896117E+01  2.34359012E+01  1.37766364E+01  1.15901730E+01
  51   51   51     V    23  --   7.47274353E+01  2.08053742E+01  1.58913020E+00  1.15929192E+01
  52   52   52     V    23  --   7.49079611E+01  2.24271143E+01 -2.75626365E+00  1.15929258E+01
  53   53   53     Rb   37  --   1.81569071E+02  3.46362289E+01  1.87811953E+00  8.12114571E+00
  54   54   54     Rb   37  --   1.84828909E+02  3.50661175E+01  5.71466464E-01  8.11705372E+00
  55   55   55     Rb   37  --   1.84994521E+02  3.65213034E+01  2.27210002E+00  8.11707843E+00
  56   56   56     Rb   37  --   1.85037869E+02  3.80212573E+01  6.05521157E+00  8.11770868E+00
  57   57   57     Tl   81  --   2.06804985E+02  1.01406965E+02  3.24736291E+01  1.41993871E+01
  58   58   58     Tl   81  --   2.10492463E+02  7.57963419E+01 -2.54679470E+00  1.41954312E+01
  59   59   59     Tl   81  --   2.07273292E+02  8.66883400E+01  1.62028377E+01  1.41995206E+01
  60   60   60     Tl   81  --   2.09504153E+02  8.80906963E+01  5.49721703E+00  1.41962855E+01
------------------------------------------------------------------------------------------------
  Sum                            1.00958316E+04  1.46611574E+03  2.52278198E-11  5.40000003E+02
```

critic2 took 8.7 s, reading the grids included, with 16 threads (AMD EPYC).

Then they were found with those settings in the hybrid HSE06, with no U.

```
       N       E                     dE             d eps       ncg     rms          rms(c)
DAV:   1    -0.392568112816E+03   -0.39257E+03   -0.80925E+00  1890   0.140E+01    0.691E+00
DAV:   2    -0.392663573354E+03   -0.95461E-01   -0.68613E-01  2550   0.399E+00    0.103E+01
DAV:   3    -0.392663806181E+03   -0.23283E-03   -0.78709E-02  2640   0.147E+00    0.816E+00
DAV:   4    -0.392661983076E+03    0.18231E-02   -0.16293E-02  1530   0.618E-01    0.670E+00
DAV:   5    -0.392660873989E+03    0.11091E-02   -0.10653E-02  1620   0.388E-01    0.512E+00
DAV:   6    -0.392660155183E+03    0.71881E-03   -0.35948E-03  1290   0.326E-01    0.401E+00
DAV:   7    -0.392659809126E+03    0.34606E-03   -0.32969E-03  1350   0.307E-01    0.303E+00
DAV:   8    -0.392659645944E+03    0.16318E-03   -0.18011E-03  1200   0.290E-01    0.231E+00
DAV:   9    -0.392659604895E+03    0.41049E-04   -0.14642E-03  1110   0.273E-01    0.175E+00
DAV:  10    -0.392659628121E+03   -0.23226E-04   -0.12224E-03  1020   0.267E-01    0.131E+00
DAV:  11    -0.392659689421E+03   -0.61300E-04   -0.10513E-03   930   0.249E-01    0.978E-01
DAV:  12    -0.392659763584E+03   -0.74163E-04   -0.92357E-04   930   0.239E-01    0.731E-01
DAV:  13    -0.392659836628E+03   -0.73044E-04   -0.77185E-04   930   0.217E-01    0.545E-01
DAV:  14    -0.392659901266E+03   -0.64638E-04   -0.64244E-04   930   0.202E-01
   1 F= -.39265990E+03 E0= -.39265990E+03  d E =-.686359E-62  mag=    36.0000
```

```
* Integrated atomic properties
# Integrable properties 1 to 4
# Id   cp   ncp   Name  Z   mult     Volume            Pop             Lap          electrons
  1    1    1      Cl   17  --   1.89269323E+02  1.73900499E+01  1.38616517E+00  7.74847908E+00
  2    2    2      Cl   17  --   1.91867503E+02  1.73732330E+01 -2.78531846E+00  7.74966322E+00
  3    3    3      Cl   17  --   1.95446378E+02  1.72397801E+01  1.15367740E+00  7.75837124E+00
  4    4    4      Cl   17  --   1.93598754E+02  1.80751155E+01  2.83121120E+00  7.75379059E+00
  5    5    5      Cl   17  --   1.95088886E+02  1.78945284E+01  3.70385964E+00  7.75493666E+00
  6    6    6      Cl   17  --   1.92154733E+02  1.71409866E+01 -1.26459226E+00  7.74997552E+00
  7    7    7      Cl   17  --   1.97218956E+02  1.75032748E+01 -2.16093586E+00  7.75468830E+00
  8    8    8      Cl   17  --   1.92403128E+02  1.72569505E+01  6.93149613E+00  7.75740533E+00
  9    9    9      Cl   17  --   2.01260002E+02  1.88684675E+01  1.24831865E+00  7.76245301E+00
  10   10   10     Cl   17  --   1.98400556E+02  1.71827761E+01 -4.04996442E+00  7.75968745E+00
  11   11   11     Cl   17  --   1.96469162E+02  1.72897351E+01 -2.28770127E+00  7.75946054E+00
  12   12   12     Cl   17  --   2.02142497E+02  1.78217527E+01 -8.60087583E-01  7.76696804E+00
  13   13   13     Cl   17  --   1.95688552E+02  1.88833936E+01  5.99060903E+00  7.75826583E+00
  14   14   14     Cl   17  --   1.91981928E+02  1.74600456E+01 -3.77275674E+01  7.75478069E+00
  15   15   15     Cl   17  --   2.01544073E+02  1.71519609E+01 -7.17583750E-01  7.76524079E+00
  16   16   16     Cl   17  --   1.93948376E+02  1.84996831E+01 -2.33717173E+00  7.75646125E+00
  17   17   17     Cl   17  --   1.96378880E+02  1.79145116E+01 -1.00119400E+00  7.76174041E+00
  18   18   18     Cl   17  --   1.98595924E+02  1.80973577E+01  8.40587402E-01  7.76248426E+00
  19   19   19     Cl   17  --   1.91908504E+02  1.95930789E+01  2.94400970E+00  7.74872195E+00
  20   20   20     Cl   17  --   1.97457860E+02  1.81010070E+01  1.63664403E+00  7.76345863E+00
  21   21   21     Cl   17  --   1.96040496E+02  1.85993235E+01  2.30152297E+00  7.75684146E+00
  22   22   22     Cl   17  --   1.92470739E+02  1.99744926E+01  8.70901658E+00  7.75216946E+00
  23   23   23     Cl   17  --   1.97807311E+02  1.72398918E+01  3.16373851E+00  7.75781839E+00
  24   24   24     Cl   17  --   1.98703939E+02  1.72069440E+01 -7.33577598E+00  7.76392762E+00
  25   25   25     Cl   17  --   1.96739326E+02  1.80978745E+01 -3.96298006E+00  7.75796161E+00
  26   26   26     Cl   17  --   1.96882983E+02  1.73916631E+01 -1.98059793E+01  7.76150919E+00
  27   27   27     Cl   17  --   1.94731811E+02  1.71659694E+01  9.20416358E-01  7.75506880E+00
  28   28   28     Cl   17  --   1.94967972E+02  2.22604461E+01  1.47491813E+00  7.75886809E+00
  29   29   29     Cl   17  --   1.90389643E+02  1.78432135E+01  3.22345585E+00  7.74898399E+00
  30   30   30     Cl   17  --   1.91649880E+02  1.78791487E+01 -1.28507286E+01  7.75386908E+00
  31   31   31     Cl   17  --   1.92970310E+02  1.72310363E+01  2.22174695E-01  7.75400385E+00
  32   32   32     Cl   17  --   1.91457983E+02  1.73508111E+01  6.22488807E+00  7.74967672E+00
  33   33   33     Cl   17  --   1.92064079E+02  1.72369269E+01 -6.06352108E-01  7.75249723E+00
  34   34   34     Cl   17  --   1.92571598E+02  1.72706248E+01 -3.22737242E+00  7.75292288E+00
  35   35   35     Cl   17  --   1.95617227E+02  1.73766318E+01  2.13479856E+00  7.75772299E+00
  36   36   36     Cl   17  --   1.91758638E+02  1.85075488E+01  1.28548196E+00  7.75204607E+00
  37   37   37     K    19  --   1.49435249E+02  1.81728821E+01 -1.32949651E+00  8.11000173E+00
  38   38   38     K    19  --   1.53196655E+02  1.72233114E+01 -8.46665597E-01  8.10642869E+00
  39   39   39     K    19  --   1.49336814E+02  1.75521096E+01 -1.11427248E+00  8.10996614E+00
  40   40   40     K    19  --   1.50031652E+02  1.73848015E+01 -3.92993746E+00  8.10992984E+00
  41   41   41     V    23  --   7.54977857E+01  2.05519228E+01 -2.99071068E+00  1.15962235E+01
  42   42   42     V    23  --   7.53676771E+01  2.14187659E+01  4.61431015E+00  1.15971994E+01
  43   43   43     V    23  --   7.54523264E+01  2.10186223E+01 -5.07780276E-03  1.15951692E+01
  44   44   44     V    23  --   7.57822777E+01  2.11303733E+01  9.79775226E-01  1.15967308E+01
  45   45   45     V    23  --   7.52444942E+01  2.10396865E+01 -9.32773616E+00  1.15972833E+01
  46   46   46     V    23  --   7.54460533E+01  2.05829112E+01 -1.18916170E+01  1.15957170E+01
  47   47   47     V    23  --   7.50863279E+01  2.04362009E+01 -8.60864479E-01  1.15953234E+01
  48   48   48     V    23  --   7.53299815E+01  2.05433574E+01  4.18982885E-01  1.15977109E+01
  49   49   49     V    23  --   7.57569752E+01  2.08773226E+01 -2.30406603E+00  1.15961086E+01
  50   50   50     V    23  --   7.52372229E+01  2.34406838E+01  1.30017437E+01  1.15946773E+01
  51   51   51     V    23  --   7.51973502E+01  2.08095847E+01  1.30717661E+00  1.15976196E+01
  52   52   52     V    23  --   7.53691239E+01  2.24316508E+01 -2.98347438E+00  1.15975042E+01
  53   53   53     Rb   37  --   1.81894823E+02  3.46353110E+01  1.38726575E+00  8.12078096E+00
  54   54   54     Rb   37  --   1.85191494E+02  3.50651496E+01  2.77730777E-01  8.11667160E+00
  55   55   55     Rb   37  --   1.85366051E+02  3.65202446E+01  2.02612677E+00  8.11695547E+00
  56   56   56     Rb   37  --   1.85423057E+02  3.80200865E+01  5.34062783E+00  8.11817256E+00
  57   57   57     Tl   81  --   2.06170316E+02  1.01383793E+02  3.28962845E+01  1.41773980E+01
  58   58   58     Tl   81  --   2.09862011E+02  7.57732688E+01 -2.23473890E+00  1.41727721E+01
  59   59   59     Tl   81  --   2.06652996E+02  8.66649717E+01  1.64138900E+01  1.41776436E+01
  60   60   60     Tl   81  --   2.08855015E+02  8.80678607E+01  5.80905839E+00  1.41730946E+01
------------------------------------------------------------------------------------------------
  Sum                            1.00958316E+04  1.46611511E+03  1.39186440E-11  5.40000003E+02
```

The error bar is the root of the sum of the squares of the two changes in each element's mean. It covers the settings and the choice between these two functionals, and not the choice of how to divide space.

| Element | First run (e) | Lighter settings (e) | HSE06 (e) | ± |
| --- | --- | --- | --- | --- |
| Rb | +0.880 | +0.882 | +0.882 | 0.002 |
| K | +0.889 | +0.891 | +0.891 | 0.002 |
| Tl | +0.801 | +0.802 | +0.825 | 0.022 |
| V | +1.404 | +1.408 | +1.404 | 0.006 |
| Cl | -0.754 | -0.755 | -0.756 | 0.002 |

Hirshfeld's rule divides space otherwise. It shares the density at each point among the atoms in proportion to their free, neutral densities, and usually gives smaller charges. Here it was applied to the smooth valence density of the first run.

```
* Integrated atomic properties
# Integrable properties 1 to 4
# Id   cp   ncp   Name  Z   mult     Volume            Pop             Lap          electrons
  1    1    1      Cl   17  --   1.46567422E+02  1.70873698E+01 -1.24375431E+00  7.13171135E+00
  2    2    2      Cl   17  --   1.46406457E+02  1.66631832E+01 -1.25923372E+00  7.12336711E+00
  3    3    3      Cl   17  --   1.48162049E+02  1.70189814E+01 -1.29882379E+00  7.12438908E+00
  4    4    4      Cl   17  --   1.47179326E+02  1.69648310E+01 -1.27247549E+00  7.12520254E+00
  5    5    5      Cl   17  --   1.49274341E+02  1.67150270E+01 -1.26126294E+00  7.13034467E+00
  6    6    6      Cl   17  --   1.47021518E+02  1.75577514E+01 -1.27428486E+00  7.12412794E+00
  7    7    7      Cl   17  --   1.49389563E+02  1.72464793E+01 -1.29456503E+00  7.12176316E+00
  8    8    8      Cl   17  --   1.47316231E+02  1.71532689E+01 -1.27385407E+00  7.12907681E+00
  9    9    9      Cl   17  --   1.50281481E+02  1.67530856E+01 -1.31789381E+00  7.11772639E+00
  10   10   10     Cl   17  --   1.50370896E+02  1.70425992E+01 -1.29474863E+00  7.12419166E+00
  11   11   11     Cl   17  --   1.48420409E+02  1.69254570E+01 -1.30183773E+00  7.11941950E+00
  12   12   12     Cl   17  --   1.50492330E+02  1.68044494E+01 -1.33360845E+00  7.11677386E+00
  13   13   13     Cl   17  --   1.48156438E+02  1.70593616E+01 -1.30678422E+00  7.11976934E+00
  14   14   14     Cl   17  --   1.47187615E+02  1.83090062E+01 -1.29522350E+00  7.12755825E+00
  15   15   15     Cl   17  --   1.50383525E+02  1.66587196E+01 -1.32955886E+00  7.11707822E+00
  16   16   16     Cl   17  --   1.48296244E+02  1.72507948E+01 -1.27244705E+00  7.12846601E+00
  17   17   17     Cl   17  --   1.48501485E+02  1.67670972E+01 -1.32074454E+00  7.11906638E+00
  18   18   18     Cl   17  --   1.49513233E+02  1.69280839E+01 -1.32445422E+00  7.11881311E+00
  19   19   19     Cl   17  --   1.47042668E+02  1.71430913E+01 -1.26258411E+00  7.12390549E+00
  20   20   20     Cl   17  --   1.49290208E+02  1.68168481E+01 -1.30016989E+00  7.12401375E+00
  21   21   21     Cl   17  --   1.48276301E+02  1.70549395E+01 -1.29705892E+00  7.12041644E+00
  22   22   22     Cl   17  --   1.47063003E+02  1.78376504E+01 -1.28245346E+00  7.12248396E+00
  23   23   23     Cl   17  --   1.48870912E+02  1.67392172E+01 -1.29084612E+00  7.12038333E+00
  24   24   24     Cl   17  --   1.50115151E+02  1.69924814E+01 -1.29725671E+00  7.12674158E+00
  25   25   25     Cl   17  --   1.48661528E+02  1.69174319E+01 -1.30005137E+00  7.12265452E+00
  26   26   26     Cl   17  --   1.49421997E+02  1.68694436E+01 -1.29872624E+00  7.12657301E+00
  27   27   27     Cl   17  --   1.48618335E+02  1.70705153E+01 -1.26981989E+00  7.12962183E+00
  28   28   28     Cl   17  --   1.47817276E+02  1.68494448E+01 -1.30514662E+00  7.12064271E+00
  29   29   29     Cl   17  --   1.46280589E+02  1.66737897E+01 -1.26214196E+00  7.12502976E+00
  30   30   30     Cl   17  --   1.47533923E+02  1.69751725E+01 -1.26630798E+00  7.12962063E+00
  31   31   31     Cl   17  --   1.47094619E+02  1.74666217E+01 -1.29449468E+00  7.12185368E+00
  32   32   32     Cl   17  --   1.46267625E+02  1.67608316E+01 -1.26232987E+00  7.12378327E+00
  33   33   33     Cl   17  --   1.46821482E+02  1.66696739E+01 -1.26909873E+00  7.12317814E+00
  34   34   34     Cl   17  --   1.46598922E+02  1.70086454E+01 -1.29180259E+00  7.11753528E+00
  35   35   35     Cl   17  --   1.47980514E+02  1.70421485E+01 -1.29583817E+00  7.12113710E+00
  36   36   36     Cl   17  --   1.46347580E+02  1.68817547E+01 -1.26659555E+00  7.12625820E+00
  37   37   37     K    19  --   2.29639498E+02  1.82820622E+01  1.71592964E+00  8.76948742E+00
  38   38   38     K    19  --   2.35190058E+02  1.85495385E+01  1.68538659E+00  8.75492529E+00
  39   39   39     K    19  --   2.29099790E+02  1.86084686E+01  1.73164469E+00  8.77443215E+00
  40   40   40     K    19  --   2.30718643E+02  1.93510692E+01  1.69382910E+00  8.76424419E+00
  41   41   41     V    23  --   1.48449840E+02  2.28514326E+01  2.38692440E+00  1.29181521E+01
  42   42   42     V    23  --   1.49262912E+02  2.30140404E+01  2.35111226E+00  1.29087356E+01
  43   43   43     V    23  --   1.47667355E+02  2.21572545E+01  2.38972294E+00  1.29178657E+01
  44   44   44     V    23  --   1.49562410E+02  2.25334837E+01  2.34264173E+00  1.29052016E+01
  45   45   45     V    23  --   1.48093905E+02  2.24773065E+01  2.36729218E+00  1.29127940E+01
  46   46   46     V    23  --   1.49522394E+02  2.36296332E+01  2.34299429E+00  1.29069712E+01
  47   47   47     V    23  --   1.46943726E+02  2.27720700E+01  2.38284381E+00  1.29190773E+01
  48   48   48     V    23  --   1.48387155E+02  2.24594837E+01  2.36305889E+00  1.29135963E+01
  49   49   49     V    23  --   1.48999976E+02  2.21205770E+01  2.36771656E+00  1.29108720E+01
  50   50   50     V    23  --   1.47372318E+02  2.28520340E+01  2.38037129E+00  1.29167847E+01
  51   51   51     V    23  --   1.47970709E+02  2.21029970E+01  2.35821715E+00  1.29104339E+01
  52   52   52     V    23  --   1.48463995E+02  2.25287724E+01  2.37132481E+00  1.29146130E+01
  53   53   53     Rb   37  --   2.56342994E+02  3.53044690E+01  1.76215892E+00  8.77568799E+00
  54   54   54     Rb   37  --   2.59578391E+02  3.55469012E+01  1.76270976E+00  8.77000214E+00
  55   55   55     Rb   37  --   2.59485405E+02  3.53844763E+01  1.73766145E+00  8.76431533E+00
  56   56   56     Rb   37  --   2.59814573E+02  3.55008917E+01  1.72356505E+00  8.76007801E+00
  57   57   57     Tl   81  --   2.53782631E+02  8.86147834E+01  1.04647091E+00  1.46212344E+01
  58   58   58     Tl   81  --   2.57663322E+02  7.63076084E+01  1.03875507E+00  1.46118352E+01
  59   59   59     Tl   81  --   2.53322337E+02  7.60092972E+01  1.02027450E+00  1.46137921E+01
  60   60   60     Tl   81  --   2.57474105E+02  7.92048994E+01  1.06567208E+00  1.46201891E+01
------------------------------------------------------------------------------------------------
  Sum                            1.00958316E+04  1.42083880E+03  1.16612275E-09  5.39999999E+02
```

critic2 took 28.3 s, reading the grids included, with 16 threads (AMD EPYC).

| Element | Valence | Mean N | Hirshfeld charge (e) | Bader charge (e) |
| --- | --- | --- | --- | --- |
| Rb | 9 | 8.768 | +0.232 | +0.880 |
| K | 9 | 8.766 | +0.234 | +0.889 |
| Tl | 15 | 14.617 | +0.383 | +0.801 |
| V | 13 | 12.913 | +0.087 | +1.404 |
| Cl | 7 | 7.123 | -0.123 | -0.754 |

The nominal charges are oxidation states that were assumed with the composition, and not calculated, so they need not be this structure's. Against them the mean Bader charges are Rb +0.88 for +1 (88%), K +0.89 for +1 (89%), Tl +0.80 for +1 (80%), V +1.40 for +2 (70%) and Cl -0.75 for -1 (75%).

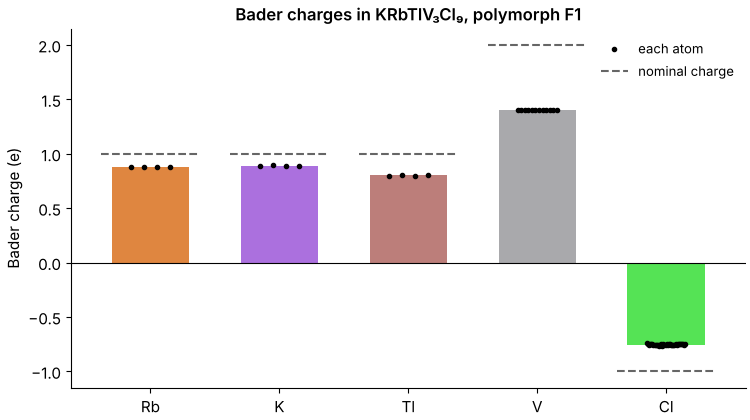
Ordering F1-975 (P1). The Bader charge of each atom (dots) and each element's mean (bars), with the assumed nominal charges (dashed).

Neighbours are pairs with no third atom in the sphere that they span, and within 1.2 times either atom's nearest distance, with each distance scaled by the two covalent radii. A contact with under a fifth of the density of the densest one between the same elements is left out, as is one whose line dips twice. Along each pair's straight line the density of all electrons was interpolated, and its least value found. That lies close to the bond critical point of an unbent bond. It is low where closed shells touch, and higher where electrons are shared. Its place divides the distance into two radii.

| Pair | Distance (Å) | In the cell | Least density (e/Å³) | First radius (Å) | Second radius (Å) |
| --- | --- | --- | --- | --- | --- |
| V5–Cl19 | 2.463 | 1 | 0.303 | 1.08 | 1.38 |
| V11–Cl31 | 2.465 | 1 | 0.297 | 1.08 | 1.38 |
| V6–Cl22 | 2.469 | 1 | 0.299 | 1.09 | 1.38 |
| V10–Cl34 | 2.469 | 1 | 0.299 | 1.09 | 1.38 |
| V2–Cl10 | 2.470 | 1 | 0.298 | 1.09 | 1.38 |
| V12–Cl6 | 2.471 | 1 | 0.297 | 1.09 | 1.38 |
| V1–Cl7 | 2.472 | 1 | 0.297 | 1.09 | 1.38 |
| V7–Cl5 | 2.472 | 1 | 0.297 | 1.09 | 1.38 |
| V8–Cl30 | 2.473 | 1 | 0.296 | 1.09 | 1.38 |
| V9–Cl31 | 2.473 | 1 | 0.297 | 1.09 | 1.38 |
| V4–Cl21 | 2.474 | 1 | 0.295 | 1.09 | 1.39 |
| V11–Cl17 | 2.474 | 1 | 0.295 | 1.09 | 1.39 |
| V7–Cl2 | 2.475 | 1 | 0.294 | 1.09 | 1.39 |
| V8–Cl35 | 2.475 | 1 | 0.294 | 1.09 | 1.39 |
| V10–Cl30 | 2.476 | 1 | 0.290 | 1.09 | 1.39 |
| V2–Cl9 | 2.477 | 1 | 0.290 | 1.09 | 1.39 |
| V3–Cl29 | 2.477 | 1 | 0.293 | 1.09 | 1.39 |
| V11–Cl20 | 2.477 | 1 | 0.293 | 1.09 | 1.39 |
| V3–Cl32 | 2.478 | 1 | 0.293 | 1.09 | 1.39 |
| V3–Cl26 | 2.478 | 1 | 0.293 | 1.09 | 1.39 |
| V8–Cl22 | 2.478 | 1 | 0.289 | 1.09 | 1.39 |
| V10–Cl36 | 2.478 | 1 | 0.292 | 1.09 | 1.39 |
| V1–Cl4 | 2.479 | 1 | 0.291 | 1.09 | 1.39 |
| V1–Cl1 | 2.479 | 1 | 0.291 | 1.09 | 1.39 |
| V2–Cl3 | 2.479 | 1 | 0.291 | 1.09 | 1.39 |
| V4–Cl18 | 2.479 | 1 | 0.292 | 1.09 | 1.39 |
| V5–Cl17 | 2.479 | 1 | 0.288 | 1.09 | 1.39 |
| V6–Cl23 | 2.479 | 1 | 0.289 | 1.09 | 1.39 |
| V7–Cl8 | 2.479 | 1 | 0.292 | 1.09 | 1.39 |
| V12–Cl11 | 2.479 | 1 | 0.291 | 1.09 | 1.39 |
| V4–Cl23 | 2.480 | 1 | 0.291 | 1.09 | 1.39 |
| V8–Cl24 | 2.480 | 1 | 0.288 | 1.09 | 1.39 |
| V8–Cl33 | 2.480 | 1 | 0.290 | 1.09 | 1.39 |
| V11–Cl14 | 2.480 | 1 | 0.291 | 1.09 | 1.39 |
| V12–Cl27 | 2.480 | 1 | 0.288 | 1.09 | 1.39 |
| V12–Cl9 | 2.480 | 1 | 0.291 | 1.09 | 1.39 |
| V5–Cl16 | 2.481 | 1 | 0.290 | 1.09 | 1.39 |
| V7–Cl16 | 2.481 | 1 | 0.287 | 1.09 | 1.39 |
| V9–Cl25 | 2.481 | 1 | 0.290 | 1.09 | 1.39 |
| V10–Cl27 | 2.481 | 1 | 0.290 | 1.09 | 1.39 |
| V2–Cl12 | 2.482 | 1 | 0.289 | 1.09 | 1.39 |
| V3–Cl1 | 2.482 | 1 | 0.286 | 1.09 | 1.39 |
| V6–Cl18 | 2.482 | 1 | 0.285 | 1.09 | 1.39 |
| V6–Cl24 | 2.483 | 1 | 0.289 | 1.09 | 1.39 |
| V6–Cl15 | 2.483 | 1 | 0.288 | 1.09 | 1.39 |
| V12–Cl34 | 2.483 | 1 | 0.285 | 1.09 | 1.39 |
| V5–Cl13 | 2.484 | 1 | 0.287 | 1.09 | 1.39 |
| V9–Cl28 | 2.484 | 1 | 0.287 | 1.09 | 1.39 |
| V1–Cl2 | 2.485 | 1 | 0.285 | 1.09 | 1.39 |
| V7–Cl13 | 2.485 | 1 | 0.284 | 1.09 | 1.39 |
| V11–Cl28 | 2.485 | 1 | 0.284 | 1.09 | 1.39 |
| V5–Cl14 | 2.486 | 1 | 0.284 | 1.09 | 1.39 |
| V9–Cl32 | 2.486 | 1 | 0.284 | 1.09 | 1.39 |
| V1–Cl8 | 2.488 | 1 | 0.282 | 1.09 | 1.39 |
| V4–Cl10 | 2.488 | 1 | 0.281 | 1.09 | 1.39 |
| V7–Cl19 | 2.488 | 1 | 0.281 | 1.09 | 1.39 |
| V2–Cl6 | 2.489 | 1 | 0.282 | 1.10 | 1.39 |
| V3–Cl7 | 2.489 | 1 | 0.281 | 1.10 | 1.39 |
| V5–Cl20 | 2.489 | 1 | 0.281 | 1.10 | 1.39 |
| V9–Cl29 | 2.489 | 1 | 0.281 | 1.10 | 1.39 |
| V2–Cl11 | 2.490 | 1 | 0.280 | 1.10 | 1.39 |
| V12–Cl36 | 2.490 | 1 | 0.281 | 1.10 | 1.39 |
| V3–Cl4 | 2.491 | 1 | 0.281 | 1.10 | 1.39 |
| V6–Cl21 | 2.491 | 1 | 0.280 | 1.10 | 1.39 |
| V10–Cl35 | 2.491 | 1 | 0.280 | 1.10 | 1.39 |
| V11–Cl25 | 2.491 | 1 | 0.281 | 1.10 | 1.39 |
| V4–Cl3 | 2.492 | 1 | 0.280 | 1.10 | 1.40 |
| V8–Cl15 | 2.492 | 1 | 0.279 | 1.10 | 1.40 |
| V9–Cl26 | 2.492 | 1 | 0.280 | 1.10 | 1.40 |
| V10–Cl33 | 2.492 | 1 | 0.280 | 1.10 | 1.40 |
| V1–Cl5 | 2.493 | 1 | 0.279 | 1.10 | 1.40 |
| V4–Cl12 | 2.493 | 1 | 0.279 | 1.10 | 1.40 |
| V5–V7 | 3.091 | 1 | 0.127 | 1.55 | 1.55 |
| V11–V5 | 3.093 | 1 | 0.127 | 1.55 | 1.55 |
| V1–V7 | 3.097 | 1 | 0.126 | 1.55 | 1.55 |
| V12–V2 | 3.097 | 1 | 0.126 | 1.55 | 1.55 |
| V2–V4 | 3.098 | 1 | 0.126 | 1.55 | 1.55 |
| V10–V8 | 3.098 | 1 | 0.126 | 1.55 | 1.55 |
| V6–V8 | 3.100 | 1 | 0.126 | 1.55 | 1.55 |
| V10–V12 | 3.101 | 1 | 0.126 | 1.55 | 1.55 |
| V1–V3 | 3.105 | 1 | 0.125 | 1.55 | 1.55 |
| V11–V9 | 3.105 | 1 | 0.125 | 1.55 | 1.55 |
| V4–V6 | 3.107 | 1 | 0.125 | 1.55 | 1.55 |
| V3–V9 | 3.110 | 1 | 0.125 | 1.55 | 1.55 |
| Tl1–Cl22 | 3.202 | 1 | 0.111 | 1.60 | 1.60 |
| Tl3–Cl34 | 3.214 | 1 | 0.108 | 1.61 | 1.61 |
| Tl4–Cl6 | 3.270 | 1 | 0.097 | 1.64 | 1.64 |
| Tl2–Cl29 | 3.276 | 1 | 0.096 | 1.64 | 1.64 |
| Tl1–Cl32 | 3.291 | 1 | 0.093 | 1.65 | 1.65 |
| Tl1–Cl2 | 3.293 | 1 | 0.092 | 1.65 | 1.65 |
| Tl3–Cl8 | 3.312 | 1 | 0.089 | 1.66 | 1.66 |
| Tl3–Cl14 | 3.315 | 1 | 0.089 | 1.66 | 1.66 |
| Tl2–Cl36 | 3.357 | 1 | 0.082 | 1.68 | 1.68 |
| Tl2–Cl3 | 3.363 | 1 | 0.081 | 1.68 | 1.68 |
| Tl4–Cl4 | 3.364 | 1 | 0.080 | 1.68 | 1.68 |
| Tl4–Cl25 | 3.365 | 1 | 0.081 | 1.68 | 1.68 |
| Tl1–Cl16 | 3.386 | 1 | 0.082 | 1.69 | 1.69 |
| Tl3–Cl35 | 3.404 | 1 | 0.079 | 1.70 | 1.70 |
| Tl3–Cl13 | 3.405 | 1 | 0.079 | 1.70 | 1.70 |
| Tl3–Cl28 | 3.405 | 1 | 0.080 | 1.70 | 1.70 |
| Tl4–Cl32 | 3.405 | 1 | 0.079 | 1.70 | 1.70 |
| Tl1–Cl1 | 3.406 | 1 | 0.079 | 1.70 | 1.70 |
| Tl2–Cl1 | 3.406 | 1 | 0.079 | 1.70 | 1.70 |
| Tl4–Cl36 | 3.414 | 1 | 0.077 | 1.71 | 1.71 |
| Tl1–Cl21 | 3.423 | 1 | 0.076 | 1.71 | 1.71 |
| Tl2–Cl11 | 3.424 | 1 | 0.077 | 1.71 | 1.71 |
| Tl3–Cl33 | 3.424 | 1 | 0.076 | 1.71 | 1.71 |
| Tl4–Cl2 | 3.431 | 1 | 0.075 | 1.72 | 1.72 |
| Tl4–Cl5 | 3.440 | 1 | 0.074 | 1.72 | 1.72 |
| Tl2–Cl4 | 3.442 | 1 | 0.073 | 1.72 | 1.72 |
| Tl4–Cl27 | 3.447 | 1 | 0.073 | 1.72 | 1.72 |
| Tl2–Cl33 | 3.449 | 1 | 0.073 | 1.72 | 1.72 |
| Tl1–Cl23 | 3.451 | 1 | 0.072 | 1.73 | 1.73 |
| Tl4–Cl29 | 3.451 | 1 | 0.072 | 1.73 | 1.73 |
| Tl2–Cl30 | 3.456 | 1 | 0.072 | 1.73 | 1.73 |
| Tl3–Cl19 | 3.460 | 1 | 0.071 | 1.73 | 1.73 |
| Tl2–Cl6 | 3.478 | 1 | 0.069 | 1.74 | 1.74 |
| Tl1–Cl19 | 3.488 | 1 | 0.068 | 1.74 | 1.74 |
| Tl1–Cl7 | 3.492 | 1 | 0.067 | 1.75 | 1.75 |
| Tl3–Cl31 | 3.516 | 1 | 0.064 | 1.76 | 1.76 |
| Rb1–Cl31 | 3.204 | 1 | 0.087 | 1.57 | 1.63 |
| Rb3–Cl30 | 3.290 | 1 | 0.072 | 1.61 | 1.68 |
| Rb2–Cl18 | 3.297 | 1 | 0.071 | 1.62 | 1.68 |
| Rb4–Cl17 | 3.298 | 1 | 0.071 | 1.62 | 1.68 |
| Rb1–Cl23 | 3.327 | 1 | 0.067 | 1.63 | 1.70 |
| Rb1–Cl9 | 3.333 | 1 | 0.066 | 1.63 | 1.70 |
| Rb4–Cl27 | 3.376 | 1 | 0.060 | 1.65 | 1.72 |
| Rb3–Cl28 | 3.385 | 1 | 0.059 | 1.66 | 1.73 |
| Rb2–Cl16 | 3.388 | 1 | 0.059 | 1.66 | 1.73 |
| Rb2–Cl1 | 3.388 | 1 | 0.059 | 1.66 | 1.73 |
| Rb3–Cl13 | 3.389 | 1 | 0.059 | 1.66 | 1.73 |
| Rb4–Cl24 | 3.390 | 1 | 0.059 | 1.66 | 1.73 |
| Rb1–Cl3 | 3.391 | 1 | 0.063 | 1.66 | 1.73 |
| Rb1–Cl36 | 3.404 | 1 | 0.061 | 1.67 | 1.74 |
| Rb2–Cl8 | 3.420 | 1 | 0.059 | 1.68 | 1.74 |
| Rb3–Cl26 | 3.426 | 1 | 0.059 | 1.68 | 1.75 |
| Rb4–Cl35 | 3.428 | 1 | 0.058 | 1.68 | 1.75 |
| Rb2–Cl14 | 3.435 | 1 | 0.058 | 1.68 | 1.75 |
| Rb4–Cl21 | 3.445 | 1 | 0.057 | 1.69 | 1.76 |
| Rb3–Cl20 | 3.446 | 1 | 0.056 | 1.69 | 1.76 |
| Rb2–Cl3 | 3.454 | 1 | 0.055 | 1.69 | 1.76 |
| Rb1–Cl26 | 3.462 | 1 | 0.054 | 1.70 | 1.77 |
| Rb3–Cl17 | 3.462 | 1 | 0.054 | 1.70 | 1.77 |
| Rb3–Cl29 | 3.466 | 1 | 0.054 | 1.70 | 1.77 |
| Rb4–Cl28 | 3.466 | 1 | 0.054 | 1.70 | 1.77 |
| Rb2–Cl17 | 3.473 | 1 | 0.053 | 1.70 | 1.77 |
| Rb4–Cl18 | 3.476 | 1 | 0.053 | 1.70 | 1.77 |
| Rb4–Cl30 | 3.477 | 1 | 0.053 | 1.70 | 1.77 |
| Rb4–Cl25 | 3.483 | 1 | 0.052 | 1.71 | 1.78 |
| Rb3–Cl15 | 3.485 | 1 | 0.052 | 1.71 | 1.78 |
| Rb1–Cl34 | 3.488 | 1 | 0.051 | 1.71 | 1.78 |
| Rb1–Cl32 | 3.490 | 1 | 0.051 | 1.71 | 1.78 |
| Rb1–Cl10 | 3.490 | 1 | 0.051 | 1.71 | 1.78 |
| Rb3–Cl24 | 3.490 | 1 | 0.051 | 1.71 | 1.78 |
| Rb2–Cl5 | 3.493 | 1 | 0.051 | 1.71 | 1.78 |
| Rb2–Cl12 | 3.504 | 1 | 0.050 | 1.72 | 1.79 |
| K1–Cl7 | 3.189 | 1 | 0.067 | 1.50 | 1.69 |
| K4–Cl10 | 3.191 | 1 | 0.067 | 1.50 | 1.69 |
| K3–Cl19 | 3.208 | 1 | 0.065 | 1.51 | 1.70 |
| K3–Cl33 | 3.270 | 1 | 0.056 | 1.54 | 1.73 |
| K3–Cl11 | 3.272 | 1 | 0.056 | 1.54 | 1.73 |
| K4–Cl20 | 3.278 | 1 | 0.056 | 1.54 | 1.74 |
| K4–Cl26 | 3.279 | 1 | 0.055 | 1.54 | 1.74 |
| K1–Cl21 | 3.280 | 1 | 0.055 | 1.54 | 1.74 |
| K1–Cl35 | 3.282 | 1 | 0.055 | 1.54 | 1.74 |
| K2–Cl5 | 3.285 | 1 | 0.055 | 1.54 | 1.74 |
| K2–Cl12 | 3.328 | 1 | 0.050 | 1.56 | 1.76 |
| K2–Cl15 | 3.344 | 1 | 0.048 | 1.57 | 1.77 |
| K3–Cl14 | 3.371 | 1 | 0.049 | 1.55 | 1.82 |
| K3–Cl24 | 3.374 | 1 | 0.049 | 1.55 | 1.82 |
| K1–Cl8 | 3.377 | 1 | 0.048 | 1.55 | 1.82 |
| K1–Cl15 | 3.389 | 1 | 0.047 | 1.56 | 1.83 |
| K3–Cl20 | 3.391 | 1 | 0.047 | 1.56 | 1.83 |
| K1–Cl12 | 3.403 | 1 | 0.046 | 1.57 | 1.84 |
| K1–Cl2 | 3.408 | 1 | 0.045 | 1.57 | 1.84 |
| K4–Cl4 | 3.409 | 1 | 0.045 | 1.57 | 1.84 |
| K4–Cl25 | 3.412 | 1 | 0.045 | 1.57 | 1.84 |
| K2–Cl13 | 3.416 | 1 | 0.044 | 1.57 | 1.84 |
| K2–Cl9 | 3.418 | 1 | 0.045 | 1.57 | 1.85 |
| K3–Cl27 | 3.420 | 1 | 0.044 | 1.57 | 1.85 |
| K2–Cl16 | 3.425 | 1 | 0.044 | 1.58 | 1.85 |
| K4–Cl11 | 3.426 | 1 | 0.043 | 1.58 | 1.85 |
| K4–Cl9 | 3.426 | 1 | 0.043 | 1.58 | 1.85 |
| K4–Cl7 | 3.442 | 1 | 0.042 | 1.58 | 1.86 |
| K2–Cl23 | 3.446 | 1 | 0.042 | 1.59 | 1.86 |
| K2–Cl6 | 3.449 | 1 | 0.042 | 1.59 | 1.86 |
| K3–Cl34 | 3.456 | 1 | 0.041 | 1.59 | 1.87 |
| K4–Cl31 | 3.457 | 1 | 0.041 | 1.59 | 1.87 |
| K2–Cl18 | 3.460 | 1 | 0.041 | 1.59 | 1.87 |
| K1–Cl22 | 3.467 | 1 | 0.040 | 1.59 | 1.87 |
| K1–Cl10 | 3.470 | 1 | 0.040 | 1.60 | 1.87 |
| K3–Cl22 | 3.482 | 1 | 0.039 | 1.60 | 1.88 |
| Tl1–V6 | 4.024 | 1 | 0.041 | 1.97 | 2.05 |
| Tl3–V10 | 4.030 | 1 | 0.041 | 1.97 | 2.06 |
| Tl1–V7 | 4.054 | 1 | 0.039 | 1.99 | 2.07 |
| Tl1–V3 | 4.061 | 1 | 0.038 | 1.99 | 2.07 |
| Tl4–V12 | 4.061 | 1 | 0.039 | 1.99 | 2.07 |
| Tl2–V3 | 4.069 | 1 | 0.039 | 1.99 | 2.08 |
| Tl3–V7 | 4.075 | 1 | 0.038 | 2.00 | 2.08 |
| Tl4–V1 | 4.088 | 1 | 0.037 | 2.00 | 2.08 |
| Tl4–V9 | 4.097 | 1 | 0.037 | 2.01 | 2.09 |
| Tl3–V11 | 4.099 | 1 | 0.037 | 2.01 | 2.09 |
| Tl2–V2 | 4.113 | 1 | 0.036 | 2.02 | 2.10 |
| Tl2–V10 | 4.126 | 1 | 0.036 | 2.02 | 2.10 |
| Rb1–V4 | 4.066 | 1 | 0.030 | 1.91 | 2.15 |
| Rb1–V12 | 4.087 | 1 | 0.030 | 1.92 | 2.17 |
| Rb4–V10 | 4.105 | 1 | 0.029 | 1.89 | 2.22 |
| Rb3–V8 | 4.107 | 1 | 0.030 | 1.89 | 2.22 |
| Rb4–V11 | 4.110 | 1 | 0.030 | 1.89 | 2.22 |
| Rb3–V9 | 4.115 | 1 | 0.029 | 1.89 | 2.22 |
| Rb2–V4 | 4.117 | 1 | 0.029 | 1.89 | 2.22 |
| Rb2–V1 | 4.119 | 1 | 0.028 | 1.89 | 2.22 |
| Rb3–V5 | 4.120 | 1 | 0.028 | 1.90 | 2.22 |
| Rb4–V6 | 4.125 | 1 | 0.028 | 1.90 | 2.23 |
| Rb2–V5 | 4.128 | 1 | 0.028 | 1.90 | 2.23 |
| K3–V5 | 4.016 | 1 | 0.028 | 1.77 | 2.25 |
| K1–V1 | 4.024 | 1 | 0.028 | 1.77 | 2.25 |
| K3–V8 | 4.056 | 1 | 0.026 | 1.78 | 2.27 |
| K4–V3 | 4.064 | 1 | 0.026 | 1.79 | 2.28 |
| K1–V8 | 4.074 | 1 | 0.026 | 1.75 | 2.32 |
| K4–V11 | 4.074 | 1 | 0.026 | 1.75 | 2.32 |
| K1–V4 | 4.079 | 1 | 0.026 | 1.75 | 2.33 |
| K3–V12 | 4.080 | 1 | 0.026 | 1.75 | 2.33 |
| K2–V2 | 4.087 | 1 | 0.025 | 1.76 | 2.33 |
| K2–V7 | 4.093 | 1 | 0.026 | 1.76 | 2.33 |
| K2–V6 | 4.129 | 1 | 0.024 | 1.78 | 2.35 |

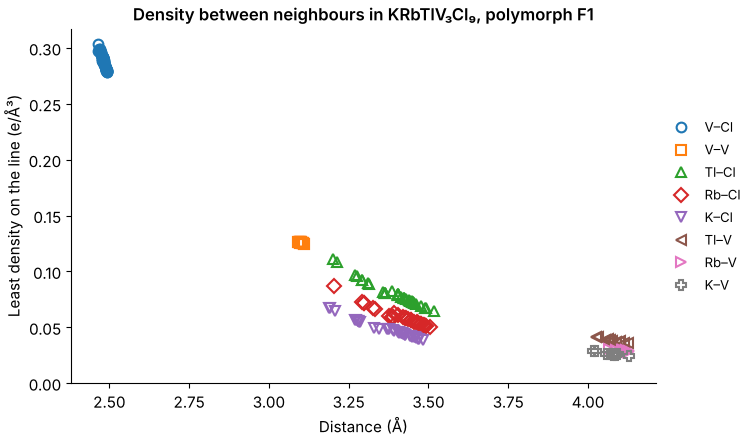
Ordering F1-975 (P1). The least electron density on the straight line between each pair of neighbours, against their distance.

This is the density in e/Å³ along the densest contact of each pair of elements, against the share of the way from the first atom to the second.

| Share | V–Cl, 2.46 Å | V–V, 3.09 Å | Tl–Cl, 3.20 Å | Rb–Cl, 3.20 Å | K–Cl, 3.19 Å | Tl–V, 4.02 Å | Rb–V, 4.07 Å | K–V, 4.02 Å |
| --- | --- | --- | --- | --- | --- | --- | --- | --- |
| 0.15 | 10.4 | 9 | 15.2 | 5.66 | 4.02 | 7.25 | 2.77 | 2.79 |
| 0.20 | 5.95 | 3.67 | 5.77 | 2.48 | 2.46 | 2.12 | 1.34 | 1.16 |
| 0.25 | 2.71 | 1.39 | 2.17 | 1.4 | 1.2 | 0.719 | 0.57 | 0.409 |
| 0.30 | 1.16 | 0.562 | 0.904 | 0.728 | 0.533 | 0.287 | 0.223 | 0.141 |
| 0.35 | 0.539 | 0.276 | 0.424 | 0.357 | 0.232 | 0.129 | 0.0894 | 0.0553 |
| 0.40 | 0.333 | 0.175 | 0.221 | 0.178 | 0.11 | 0.0681 | 0.0429 | 0.0314 |
| 0.45 | 0.307 | 0.137 | 0.136 | 0.103 | 0.0703 | 0.0456 | 0.0307 | 0.0287 |
| 0.50 | 0.368 | 0.127 | 0.111 | 0.0872 | 0.0734 | 0.0412 | 0.0321 | 0.0342 |
| 0.55 | 0.496 | 0.137 | 0.13 | 0.114 | 0.11 | 0.0468 | 0.0409 | 0.0449 |
| 0.60 | 0.702 | 0.174 | 0.199 | 0.189 | 0.191 | 0.061 | 0.0565 | 0.0613 |
| 0.65 | 1 | 0.276 | 0.344 | 0.34 | 0.346 | 0.0898 | 0.0852 | 0.0909 |
| 0.70 | 1.4 | 0.561 | 0.614 | 0.616 | 0.625 | 0.158 | 0.151 | 0.159 |
| 0.75 | 1.83 | 1.39 | 1.06 | 1.07 | 1.08 | 0.363 | 0.346 | 0.363 |
| 0.80 | 2.34 | 3.67 | 1.65 | 1.66 | 1.67 | 1.13 | 1.07 | 1.13 |
| 0.85 | 5.69 | 8.99 | 2.36 | 2.37 | 2.39 | 4 | 3.85 | 4 |

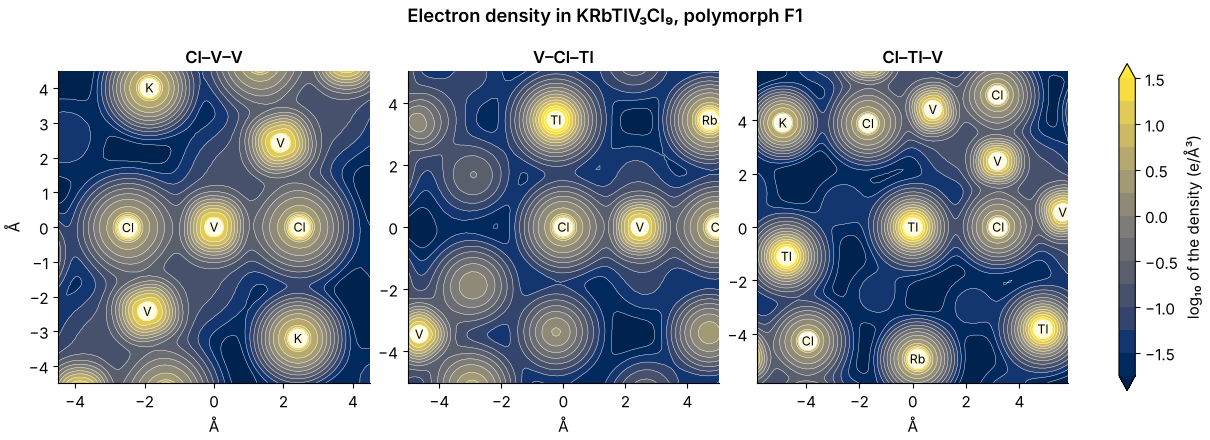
Ordering F1-975 (P1). The density of all electrons in planes through Cl–V–V, V–Cl–Tl and Cl–Tl–V, with contours a quarter of a decade apart. Atoms within 0.35 Å of a plane are labelled.

The electron localisation function, ELF, is near 1 where electrons pair, 0.5 in a uniform gas, and near 0 between closed shells. It was found from the smooth valence orbitals, as the mean of the two spins', on a grid of 56×80×90 points, so it is only qualitative near a nucleus, and means nothing inside the cores. These are its values along the same lines.

| Share | V–Cl | V–V | Tl–Cl | Rb–Cl | K–Cl | Tl–V | Rb–V | K–V |
| --- | --- | --- | --- | --- | --- | --- | --- | --- |
| 0.25 | 0.58 | 0.62 | 0.28 | 0.89 | 0.86 | 0.41 | 0.83 | 0.73 |
| 0.30 | 0.37 | 0.33 | 0.39 | 0.85 | 0.77 | 0.36 | 0.62 | 0.34 |
| 0.35 | 0.13 | 0.19 | 0.37 | 0.70 | 0.46 | 0.23 | 0.19 | 0.04 |
| 0.40 | 0.04 | 0.11 | 0.25 | 0.30 | 0.10 | 0.09 | 0.03 | 0.01 |
| 0.45 | 0.14 | 0.09 | 0.12 | 0.06 | 0.02 | 0.03 | 0.01 | 0.01 |
| 0.50 | 0.41 | 0.08 | 0.07 | 0.04 | 0.05 | 0.03 | 0.02 | 0.03 |
| 0.55 | 0.69 | 0.09 | 0.15 | 0.15 | 0.27 | 0.04 | 0.04 | 0.04 |
| 0.60 | 0.84 | 0.11 | 0.45 | 0.52 | 0.64 | 0.06 | 0.07 | 0.07 |
| 0.65 | 0.87 | 0.19 | 0.72 | 0.76 | 0.79 | 0.10 | 0.10 | 0.10 |
| 0.70 | 0.87 | 0.34 | 0.83 | 0.84 | 0.85 | 0.16 | 0.16 | 0.16 |
| 0.75 | 0.84 | 0.62 | 0.87 | 0.87 | 0.87 | 0.28 | 0.28 | 0.28 |

| Pair | Mean ELF where the density is least |
| --- | --- |
| V–Cl | 0.09 |
| V–V | 0.08 |
| Tl–Cl | 0.05 |
| Rb–Cl | 0.03 |
| K–Cl | 0.02 |
| Tl–V | 0.02 |
| Rb–V | 0.01 |
| K–V | 0.01 |

Its maxima above 0.6 that lie over 0.45 Å from every nucleus mark bonding pairs, lone pairs, or the closed outer shell of an anion or a cation. One this close to a heavy atom can lie inside its core. In a void with almost no density the function is unreliable. Those over 0.5 Å beyond the nearest atom's covalent radius aren't listed. This is the highest beside each site.

| Nearest site | ELF | Fractional position | Distance (Å) | Next nearest | Its distance (Å) |
| --- | --- | --- | --- | --- | --- |
| Cl3 | 0.90 | 0.321 0.400 0.800 | 0.77 | Rb2 | 2.77 |
| Cl9 | 0.90 | 0.911 0.100 0.911 | 0.79 | K4 | 2.80 |
| Cl22 | 0.90 | 0.196 0.050 0.544 | 0.77 | K1 | 2.83 |
| Cl32 | 0.90 | 0.429 0.900 0.922 | 0.77 | Rb1 | 2.90 |
| Cl34 | 0.90 | 0.857 0.050 0.211 | 0.81 | K3 | 2.80 |
| Cl25 | 0.90 | 0.696 0.600 0.189 | 0.81 | Rb4 | 2.87 |
| Cl14 | 0.90 | 0.393 0.812 0.489 | 0.80 | Rb2 | 2.83 |
| Cl12 | 0.90 | 0.643 0.400 0.644 | 0.80 | Rb2 | 2.86 |
| Cl10 | 0.90 | 0.661 0.050 0.811 | 0.77 | K1 | 2.84 |
| Cl26 | 0.90 | 0.071 0.800 0.156 | 0.77 | Rb3 | 2.75 |
| Cl16 | 0.90 | 0.696 0.600 0.689 | 0.80 | K2 | 2.76 |
| Cl8 | 0.90 | 0.089 0.900 0.600 | 0.74 | K1 | 2.75 |
| Cl18 | 0.90 | 0.357 0.450 0.511 | 0.80 | Rb4 | 2.85 |
| Cl17 | 0.90 | 0.643 0.550 0.489 | 0.81 | Rb2 | 2.85 |
| Cl27 | 0.90 | 0.643 0.400 0.144 | 0.79 | Tl4 | 2.84 |
| Cl4 | 0.90 | 0.929 0.700 0.022 | 0.77 | K4 | 2.78 |
| Cl13 | 0.90 | 0.018 0.600 0.533 | 0.80 | K2 | 2.72 |
| Cl24 | 0.90 | 0.411 0.300 0.311 | 0.79 | K3 | 2.76 |
| Cl2 | 0.90 | 0.768 0.900 0.756 | 0.74 | K1 | 2.76 |
| Cl6 | 0.90 | 0.696 0.450 0.844 | 0.79 | K2 | 2.81 |
| Cl23 | 0.90 | 0.250 0.100 0.744 | 0.77 | Tl1 | 2.83 |
| Cl20 | 0.90 | 0.857 0.812 0.256 | 0.79 | Cl26 | 2.82 |
| Cl15 | 0.90 | 0.982 0.400 0.478 | 0.82 | Rb3 | 2.83 |
| Cl36 | 0.90 | 0.071 0.300 0.978 | 0.82 | Rb1 | 2.71 |
| Cl29 | 0.90 | 0.446 0.550 0.100 | 0.78 | Tl4 | 2.82 |
| Cl28 | 0.90 | 0.375 0.600 0.356 | 0.81 | Rb4 | 2.75 |
| Cl11 | 0.90 | 0.589 0.100 0.078 | 0.78 | K4 | 2.79 |
| Cl30 | 0.90 | 0.893 0.450 0.233 | 0.78 | V10 | 2.83 |
| Cl7 | 0.90 | 0.000 0.950 0.856 | 0.80 | K4 | 2.78 |
| Cl5 | 0.90 | 0.107 0.550 0.767 | 0.79 | V1 | 2.84 |
| Cl31 | 0.90 | 0.482 0.950 0.122 | 0.82 | K4 | 2.77 |
| Cl21 | 0.90 | 0.607 0.188 0.511 | 0.78 | Rb4 | 2.85 |
| Cl1 | 0.90 | 0.357 0.600 0.856 | 0.79 | Tl2 | 2.81 |
| Cl35 | 0.90 | 0.821 0.200 0.411 | 0.80 | Rb4 | 2.75 |
| Cl19 | 0.90 | 0.679 0.962 0.511 | 0.77 | Cl21 | 2.85 |
| Cl33 | 0.90 | 0.250 0.100 0.244 | 0.75 | Tl3 | 2.87 |
| Rb1 | 0.90 | 0.179 0.138 0.933 | 0.75 | Cl9 | 2.79 |
| Rb2 | 0.90 | 0.393 0.638 0.644 | 0.77 | Cl1 | 2.85 |
| Rb3 | 0.90 | 0.054 0.638 0.311 | 0.75 | Cl13 | 2.87 |
| Rb4 | 0.90 | 0.625 0.350 0.378 | 0.77 | Cl21 | 2.88 |
| K2 | 0.88 | 0.946 0.362 0.700 | 0.69 | Cl12 | 2.95 |
| K4 | 0.88 | 0.821 0.862 0.056 | 0.69 | Cl26 | 2.88 |
| K3 | 0.88 | 0.536 0.138 0.267 | 0.67 | Cl11 | 2.86 |
| K1 | 0.88 | 0.875 0.050 0.622 | 0.68 | Cl8 | 2.97 |
| V12 | 0.83 | 0.804 0.250 0.056 | 0.53 | Cl34 | 2.18 |
| V10 | 0.83 | 0.911 0.250 0.167 | 0.53 | Cl27 | 2.16 |
| V5 | 0.83 | 0.768 0.775 0.456 | 0.52 | Cl19 | 2.19 |
| V11 | 0.83 | 0.500 0.775 0.311 | 0.54 | Cl31 | 2.20 |
| V3 | 0.83 | 0.196 0.750 0.944 | 0.55 | Cl1 | 2.16 |
| V6 | 0.83 | 0.304 0.250 0.556 | 0.53 | Cl18 | 2.15 |
| V4 | 0.83 | 0.411 0.250 0.667 | 0.54 | Cl18 | 2.16 |
| V7 | 0.83 | 0.893 0.712 0.644 | 0.51 | Cl16 | 2.22 |
| V8 | 0.83 | 0.089 0.225 0.400 | 0.55 | Cl22 | 2.18 |
| V1 | 0.83 | 0.089 0.750 0.833 | 0.52 | Cl1 | 2.14 |
| V2 | 0.83 | 0.571 0.225 0.878 | 0.53 | Cl10 | 2.17 |
| V9 | 0.83 | 0.429 0.750 0.167 | 0.54 | Cl25 | 2.13 |

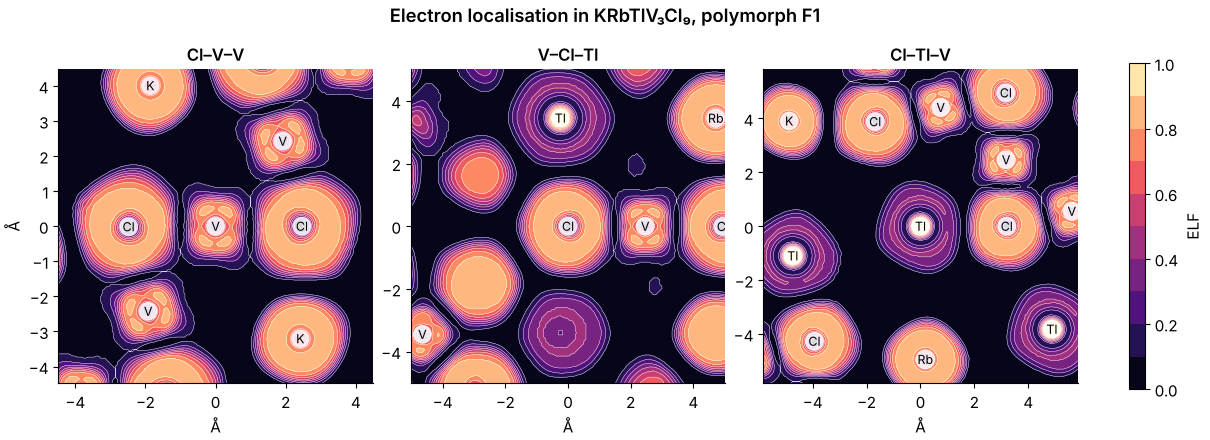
Ordering F1-975 (P1). The electron localisation function of the valence electrons in planes through Cl–V–V, V–Cl–Tl and Cl–Tl–V. Atoms within 0.35 Å of a plane are labelled, and values inside their cores mean nothing. Any specks or ragged edges where the density is low are numerical noise.

VASP averages an electron's electrostatic energy in the smooth density over a small sphere round each nucleus. Between atoms of one element, a lower energy tends to bind the core electrons more tightly. It isn't a core level, which also feels exchange and correlation, and the true shape of the atom's own shells inside its sphere. So calculated core levels can split by more or less. These are VASP's values in eV, with the atoms in order of atomic number.

```
 average (electrostatic) potential at core
       1-150.6209       2-150.6086       3-150.5897       4-150.6169       5-150.5804
       6-150.6123       7-150.5800       8-150.5970       9-150.5625      10-150.5522
      11-150.6030      12-150.5733      13-150.6082      14-150.5833      15-150.5706
      16-150.5856      17-150.5836      18-150.5743      19-150.5952      20-150.5656
      21-150.5876      22-150.5802      23-150.5690      24-150.5551      25-150.5805
      26-150.5651      27-150.5743      28-150.6048      29-150.6206      30-150.5871
      31-150.5807      32-150.6040      33-150.6194      34-150.6003      35-150.6015
      36-150.6150      37 -83.1946      38 -83.2979      39 -83.1887      40 -83.2144
      41-101.2345      42-101.2123      43-101.2346      44-101.2307      45-101.2196
      46-101.2080      47-101.2189      48-101.2112      49-101.2429      50-101.2341
      51-101.2057      52-101.2174      53 -57.6188      54 -57.7025      55 -57.7060
      56 -57.7120      57 -55.6828      58 -55.7694      59 -55.7055      60 -55.7356
```

| Site | Energy at the core (eV) | Below the element's mean (eV) | Madelung potential of the Bader charges (V) | Of the nominal charges (V) |
| --- | --- | --- | --- | --- |
| Rb1 | -57.619 | -0.07 | -6.87 | -8.23 |
| Rb2 | -57.703 | +0.02 | -6.81 | -8.12 |
| K1 | -83.195 | -0.03 | -7.07 | -8.44 |
| K2 | -83.298 | +0.07 | -6.98 | -8.32 |
| Rb3 | -57.706 | +0.02 | -6.78 | -8.09 |
| K3 | -83.189 | -0.04 | -7.06 | -8.39 |
| K4 | -83.214 | -0.01 | -7.02 | -8.39 |
| Rb4 | -57.712 | +0.03 | -6.77 | -8.12 |
| Tl1 | -55.683 | -0.04 | -6.57 | -8.28 |
| Tl2 | -55.769 | +0.05 | -6.53 | -8.20 |
| Tl3 | -55.706 | -0.02 | -6.52 | -8.24 |
| Tl4 | -55.736 | +0.01 | -6.57 | -8.23 |
| V1 | -101.234 | +0.01 | -11.33 | -15.59 |
| V2 | -101.212 | -0.01 | -11.34 | -15.63 |
| V3 | -101.235 | +0.01 | -11.34 | -15.59 |
| V4 | -101.231 | +0.01 | -11.32 | -15.61 |
| V5 | -101.220 | 0.00 | -11.28 | -15.53 |
| V6 | -101.208 | -0.01 | -11.37 | -15.66 |
| V7 | -101.219 | 0.00 | -11.33 | -15.57 |
| V8 | -101.211 | -0.01 | -11.32 | -15.61 |
| V9 | -101.243 | +0.02 | -11.32 | -15.58 |
| V10 | -101.234 | +0.01 | -11.35 | -15.59 |
| V11 | -101.206 | -0.02 | -11.30 | -15.57 |
| V12 | -101.217 | -0.01 | -11.33 | -15.62 |
| Cl1 | -150.621 | +0.03 | +6.95 | +9.65 |
| Cl2 | -150.609 | +0.02 | +6.95 | +9.57 |
| Cl3 | -150.590 | 0.00 | +7.09 | +9.60 |
| Cl4 | -150.617 | +0.03 | +6.98 | +9.57 |
| Cl5 | -150.580 | -0.01 | +7.03 | +9.58 |
| Cl6 | -150.612 | +0.02 | +6.95 | +9.59 |
| Cl7 | -150.580 | -0.01 | +7.07 | +9.56 |
| Cl8 | -150.597 | +0.01 | +7.09 | +9.64 |
| Cl9 | -150.562 | -0.03 | +7.17 | +9.54 |
| Cl10 | -150.552 | -0.04 | +7.12 | +9.55 |
| Cl11 | -150.603 | +0.01 | +7.12 | +9.60 |
| Cl12 | -150.573 | -0.02 | +7.20 | +9.54 |
| Cl13 | -150.608 | +0.02 | +7.15 | +9.66 |
| Cl14 | -150.583 | -0.01 | +7.07 | +9.65 |
| Cl15 | -150.571 | -0.02 | +7.20 | +9.55 |
| Cl16 | -150.586 | 0.00 | +7.07 | +9.63 |
| Cl17 | -150.584 | -0.01 | +7.28 | +9.72 |
| Cl18 | -150.574 | -0.01 | +7.22 | +9.62 |
| Cl19 | -150.595 | +0.01 | +6.98 | +9.61 |
| Cl20 | -150.566 | -0.02 | +7.20 | +9.63 |
| Cl21 | -150.588 | 0.00 | +7.06 | +9.56 |
| Cl22 | -150.580 | -0.01 | +6.99 | +9.58 |
| Cl23 | -150.569 | -0.02 | +7.05 | +9.53 |
| Cl24 | -150.555 | -0.03 | +7.17 | +9.61 |
| Cl25 | -150.581 | -0.01 | +7.06 | +9.57 |
| Cl26 | -150.565 | -0.02 | +7.18 | +9.63 |
| Cl27 | -150.574 | -0.01 | +7.02 | +9.58 |
| Cl28 | -150.605 | +0.02 | +7.16 | +9.69 |
| Cl29 | -150.621 | +0.03 | +6.98 | +9.64 |
| Cl30 | -150.587 | 0.00 | +7.09 | +9.67 |
| Cl31 | -150.581 | -0.01 | +7.13 | +9.67 |
| Cl32 | -150.604 | +0.01 | +6.94 | +9.58 |
| Cl33 | -150.619 | +0.03 | +7.00 | +9.61 |
| Cl34 | -150.600 | +0.01 | +7.07 | +9.62 |
| Cl35 | -150.601 | +0.01 | +7.10 | +9.59 |
| Cl36 | -150.615 | +0.03 | +6.98 | +9.59 |

The Madelung potentials are Ewald sums over point charges at the other nuclei. A higher one binds electrons more tightly, but it leaves out the atom's own charge and the shapes of its neighbours, so it need not follow small shifts. Their energy, E = ½ Σ qV, is -3.77 eV per atom with the Bader charges and -6.83 with the nominal ones.

### Ordering F1-355 (P1)

The cell has 60 atoms, and these vectors in Å, which fix the axes x, y and z and all fractional coordinates: a₁ = (9.2705, 0.0032, 0.1300); a₂ = (4.0352, 12.5084, 0.0801); a₃ = (3.0136, 4.9224, 12.9479). The density is that of r²SCAN+rVV10 in VASP at 600 eV, on a 2×2×2 mesh of k-points, and is tabulated on a grid of 144×192×216 points. A Hubbard U − J of 1 eV on the d shell of V is added, as calculated in VASP for this composition, chosen within the range tried to match HSE06's moment, and the structure is kept as it was relaxed, without a U and with the relaxation's own spins. The spins are parallel, as in the relaxation, which need not be the lowest order.

```
       N       E                     dE             d eps       ncg     rms          rms(c)
DAV:   1     0.111100465131E+05    0.11110E+05   -0.23333E+05 11800   0.177E+03
DAV:   2     0.218229801511E+04   -0.89277E+04   -0.84995E+04 17808   0.105E+03
DAV:   3    -0.425622185447E+03   -0.26079E+04   -0.24810E+04 21888   0.638E+02
DAV:   4    -0.899983126671E+03   -0.47436E+03   -0.46042E+03 22016   0.269E+02
DAV:   5    -0.975709056386E+03   -0.75726E+02   -0.72970E+02 22016   0.122E+02
DAV:   6    -0.994034014949E+03   -0.18325E+02   -0.17462E+02 22016   0.631E+01    0.670E+02
DAV:   7    -0.786795203280E+03    0.20724E+03   -0.27614E+02 19128   0.752E+01    0.274E+01
DAV:   8    -0.796750822863E+03   -0.99556E+01   -0.10819E+02 21360   0.397E+01    0.222E+01
DAV:   9    -0.803239044905E+03   -0.64882E+01   -0.38935E+01 21736   0.195E+01    0.990E+01
DAV:  10    -0.806177890638E+03   -0.29388E+01   -0.14852E+01 21384   0.139E+01    0.791E+01
DAV:  11    -0.807453405601E+03   -0.12755E+01   -0.71871E+00 21048   0.978E+00    0.516E+01
DAV:  12    -0.807918024188E+03   -0.46462E+00   -0.33306E+00 21360   0.661E+00    0.177E+01
DAV:  13    -0.808074239407E+03   -0.15622E+00   -0.12580E+00 21680   0.400E+00    0.182E+00
DAV:  14    -0.808107363152E+03   -0.33124E-01   -0.45094E-01 21608   0.265E+00    0.135E+00
DAV:  15    -0.808121603826E+03   -0.14241E-01   -0.16006E-01 21760   0.119E+00    0.304E+00
DAV:  16    -0.808122680325E+03   -0.10765E-02   -0.70158E-02 20992   0.862E-01    0.231E+00
DAV:  17    -0.808125628492E+03   -0.29482E-02   -0.26656E-02 21104   0.699E-01    0.371E-01
DAV:  18    -0.808127171943E+03   -0.15435E-02   -0.97767E-03 21840   0.352E-01    0.258E-01
DAV:  19    -0.808127693884E+03   -0.52194E-03   -0.41317E-03 21728   0.237E-01    0.164E-01
DAV:  20    -0.808127850507E+03   -0.15662E-03   -0.21745E-03 21400   0.170E-01    0.126E-01
DAV:  21    -0.808127871126E+03   -0.20619E-04   -0.11696E-03 19992   0.131E-01    0.104E-01
DAV:  22    -0.808127852046E+03    0.19079E-04   -0.33985E-04 13136   0.873E-02    0.457E-02
DAV:  23    -0.808127866316E+03   -0.14270E-04   -0.25755E-04 14120   0.843E-02    0.903E-02
DAV:  24    -0.808127884917E+03   -0.18601E-04   -0.15537E-04 12736   0.609E-02    0.101E-01
DAV:  25    -0.808127887684E+03   -0.27672E-05   -0.40876E-05  9880   0.499E-02
   1 F= -.80812789E+03 E0= -.80812789E+03  d E =-.411428E-59  mag=    35.9992
```

This is critic2's table, with the atoms in order of atomic number. Volumes are in bohr³, each of 0.14818 Å³. The last column has the valence electrons in each basin, and the columns cp, ncp and mult, which label the sites, aren't used. Nor are Pop and Lap, the sums of the whole density and its Laplacian, which the cusps spoil.

```
* Integrated atomic properties
# Integrable properties 1 to 4
# Id   cp   ncp   Name  Z   mult     Volume            Pop             Lap          electrons
  1    1    1      Cl   17  --   1.95970754E+02  1.76640526E+01  6.52342157E-01  7.75546444E+00
  2    2    2      Cl   17  --   1.96144702E+02  1.74573964E+01  4.14793782E+00  7.75951298E+00
  3    3    3      Cl   17  --   1.92150244E+02  1.73633908E+01  1.60939022E+00  7.75126031E+00
  4    4    4      Cl   17  --   1.91665122E+02  1.75568329E+01 -1.45302296E+00  7.74566263E+00
  5    5    5      Cl   17  --   1.91882894E+02  1.78122535E+01  8.50549640E+00  7.74748210E+00
  6    6    6      Cl   17  --   1.89040238E+02  1.79141798E+01  1.36606243E+00  7.74424990E+00
  7    7    7      Cl   17  --   1.93658259E+02  1.76124847E+01  7.43053444E+00  7.75313637E+00
  8    8    8      Cl   17  --   2.02591112E+02  1.72985305E+01  1.52128095E+00  7.76482184E+00
  9    9    9      Cl   17  --   1.91641292E+02  1.74909719E+01  2.05109753E+00  7.74650277E+00
  10   10   10     Cl   17  --   1.93093943E+02  1.74485400E+01  2.65663658E+00  7.75338842E+00
  11   11   11     Cl   17  --   1.87820565E+02  1.73067087E+01 -1.40431214E+00  7.74090415E+00
  12   12   12     Cl   17  --   1.95083847E+02  1.74111418E+01  6.48160795E-01  7.75453267E+00
  13   13   13     Cl   17  --   1.98010037E+02  1.76400009E+01 -1.52379003E-01  7.75262707E+00
  14   14   14     Cl   17  --   1.98485626E+02  1.76490277E+01  8.88984072E-01  7.75710327E+00
  15   15   15     Cl   17  --   1.95265193E+02  1.74372078E+01  4.67982705E+00  7.75315257E+00
  16   16   16     Cl   17  --   1.96037963E+02  1.73729439E+01 -2.32196974E+00  7.75651331E+00
  17   17   17     Cl   17  --   2.00030062E+02  1.77686513E+01  4.07443787E+00  7.75931350E+00
  18   18   18     Cl   17  --   1.96231541E+02  1.75133925E+01  2.16449291E+00  7.75215714E+00
  19   19   19     Cl   17  --   1.95969462E+02  1.76443319E+01  3.50547792E+00  7.75300017E+00
  20   20   20     Cl   17  --   1.93765763E+02  1.76457260E+01  1.69175307E+00  7.74789638E+00
  21   21   21     Cl   17  --   1.98611947E+02  1.76558742E+01  2.06464234E+00  7.75996163E+00
  22   22   22     Cl   17  --   1.93747577E+02  1.79373727E+01  8.34440955E+00  7.75327860E+00
  23   23   23     Cl   17  --   1.94802838E+02  1.75525742E+01 -1.38263454E+00  7.75492791E+00
  24   24   24     Cl   17  --   1.94153019E+02  1.78237571E+01  1.19634872E+00  7.75377444E+00
  25   25   25     Cl   17  --   1.95802892E+02  1.87010027E+01  1.83985578E+00  7.75312873E+00
  26   26   26     Cl   17  --   1.97217320E+02  1.73580927E+01  2.89288052E+00  7.75469272E+00
  27   27   27     Cl   17  --   1.93593696E+02  1.76788010E+01  1.39960488E+00  7.75095842E+00
  28   28   28     Cl   17  --   2.02556875E+02  1.82205835E+01  3.27113599E-01  7.76308880E+00
  29   29   29     Cl   17  --   1.92051356E+02  1.77083460E+01  6.62867972E+00  7.74942276E+00
  30   30   30     Cl   17  --   1.96980529E+02  1.76435500E+01  1.69029505E+00  7.75399955E+00
  31   31   31     Cl   17  --   1.93074575E+02  1.75361499E+01  8.38719289E+00  7.75268922E+00
  32   32   32     Cl   17  --   1.95986336E+02  1.75530880E+01  1.63298111E-02  7.76201968E+00
  33   33   33     Cl   17  --   1.91904143E+02  1.78136846E+01  6.71653704E-01  7.74770949E+00
  34   34   34     Cl   17  --   1.95435802E+02  1.75879482E+01  2.18119148E+00  7.75226442E+00
  35   35   35     Cl   17  --   1.99698337E+02  1.74686998E+01 -9.35003648E-01  7.76132736E+00
  36   36   36     Cl   17  --   1.92631743E+02  1.77510565E+01  1.46480091E+00  7.75383286E+00
  37   37   37     K    19  --   1.48168491E+02  1.78990549E+01  2.09804661E-01  8.11378382E+00
  38   38   38     K    19  --   1.51142878E+02  2.00494931E+01 -2.69572419E+00  8.10910329E+00
  39   39   39     K    19  --   1.48198707E+02  1.82674905E+01 -8.57842559E-01  8.11369652E+00
  40   40   40     K    19  --   1.48754592E+02  1.80587848E+01 -5.66565603E-01  8.11332324E+00
  41   41   41     V    23  --   7.51542193E+01  2.25950746E+01 -1.41133400E+01  1.15960764E+01
  42   42   42     V    23  --   7.46571262E+01  2.13859979E+01 -4.77844972E+00  1.15945108E+01
  43   43   43     V    23  --   7.48429546E+01  2.08304386E+01  1.21934551E+00  1.15947713E+01
  44   44   44     V    23  --   7.51711209E+01  2.11107138E+01  8.59311928E-01  1.15984516E+01
  45   45   45     V    23  --   7.51615860E+01  2.09435948E+01 -7.17707898E+00  1.15956376E+01
  46   46   46     V    23  --   7.49440624E+01  2.22753924E+01 -1.08854068E+01  1.15954018E+01
  47   47   47     V    23  --   7.54145505E+01  2.19997493E+01  2.11311331E+00  1.15959101E+01
  48   48   48     V    23  --   7.50117305E+01  2.35243921E+01  3.25192305E+00  1.15960380E+01
  49   49   49     V    23  --   7.50709682E+01  2.24513200E+01 -1.31726103E+01  1.15982210E+01
  50   50   50     V    23  --   7.50608340E+01  2.11776148E+01 -6.11726662E+00  1.15958223E+01
  51   51   51     V    23  --   7.48397508E+01  2.15936146E+01  1.08022578E+00  1.15957806E+01
  52   52   52     V    23  --   7.53454202E+01  2.08052471E+01  1.61719665E-01  1.15937844E+01
  53   53   53     Rb   37  --   1.83742604E+02  3.49223695E+01 -7.54166166E-02  8.11960460E+00
  54   54   54     Rb   37  --   1.85375238E+02  3.73538468E+01 -1.88690359E+00  8.11833285E+00
  55   55   55     Rb   37  --   1.84696928E+02  3.60052453E+01 -3.37932031E+00  8.11866695E+00
  56   56   56     Rb   37  --   1.82596895E+02  3.64511761E+01  1.44773619E+00  8.12181438E+00
  57   57   57     Tl   81  --   2.07203876E+02  7.76937889E+01 -8.33671939E+00  1.42010975E+01
  58   58   58     Tl   81  --   2.07366248E+02  7.86462946E+01 -9.87103518E+00  1.42016927E+01
  59   59   59     Tl   81  --   2.09533700E+02  7.40344376E+01 -1.63986292E+00  1.41960037E+01
  60   60   60     Tl   81  --   2.10432826E+02  7.71119300E+01 -3.83922643E+00  1.41967158E+01
------------------------------------------------------------------------------------------------
  Sum                            1.00906749E+04  1.42218541E+03 -2.92388336E-11  5.40000000E+02
```

critic2 took 26.0 s, reading the grids included, with 16 threads (Intel(R) Xeon(R) Processor).

The basins hold 540.000 of the cell's 540 valence electrons, and fill 1495.28 of its 1495.28 Å³. An atom's charge is the valence count that the calculation gives it, less the electrons N in its basin. Its radius is that of a sphere of the basin's volume.

The moments are sums of VASP's spin density in soft-edged spheres round the atoms, as large as can be without overlapping (radii V 1.12 Å). They miss the spin between the spheres, so they can lie below VASP's projected moments.

| Site | Atoms | Fractional position | Valence | N | Charge (e) | Volume (Å³) | Radius (Å) | Moment in a sphere (μB) |
| --- | --- | --- | --- | --- | --- | --- | --- | --- |
| Rb1 | 1 | 0.225 0.088 0.976 | 9 | 8.120 | +0.880 | 27.23 | 1.87 | 0.00 |
| Rb2 | 1 | 0.445 0.915 0.690 | 9 | 8.118 | +0.882 | 27.47 | 1.87 | 0.00 |
| K1 | 1 | 0.391 0.585 0.638 | 9 | 8.114 | +0.886 | 21.96 | 1.74 | 0.00 |
| Rb3 | 1 | 0.894 0.090 0.642 | 9 | 8.119 | +0.881 | 27.37 | 1.87 | 0.00 |
| K2 | 1 | 0.111 0.916 0.361 | 9 | 8.109 | +0.891 | 22.40 | 1.75 | 0.00 |
| K3 | 1 | 0.051 0.589 0.301 | 9 | 8.114 | +0.886 | 21.96 | 1.74 | 0.00 |
| K4 | 1 | 0.613 0.415 0.363 | 9 | 8.113 | +0.887 | 22.04 | 1.74 | 0.00 |
| Rb4 | 1 | 0.717 0.589 0.966 | 9 | 8.122 | +0.878 | 27.06 | 1.86 | 0.00 |
| Tl1 | 1 | 0.282 0.412 0.033 | 15 | 14.201 | +0.799 | 30.70 | 1.94 | 0.00 |
| Tl2 | 1 | 0.950 0.414 0.698 | 15 | 14.202 | +0.798 | 30.73 | 1.94 | 0.00 |
| Tl3 | 1 | 0.558 0.087 0.308 | 15 | 14.196 | +0.804 | 31.05 | 1.95 | 0.00 |
| Tl4 | 1 | 0.774 0.912 0.026 | 15 | 14.197 | +0.803 | 31.18 | 1.95 | 0.00 |
| V1 | 1 | 0.061 0.749 0.806 | 13 | 11.596 | +1.404 | 11.14 | 1.39 | +2.47 |
| V2 | 1 | 0.609 0.249 0.860 | 13 | 11.595 | +1.405 | 11.06 | 1.38 | +2.47 |
| V3 | 1 | 0.225 0.749 0.975 | 13 | 11.595 | +1.405 | 11.09 | 1.38 | +2.47 |
| V4 | 1 | 0.443 0.253 0.692 | 13 | 11.598 | +1.402 | 11.14 | 1.39 | +2.47 |
| V5 | 1 | 0.725 0.748 0.474 | 13 | 11.596 | +1.404 | 11.14 | 1.39 | +2.48 |
| V6 | 1 | 0.277 0.257 0.523 | 13 | 11.595 | +1.405 | 11.11 | 1.38 | +2.47 |
| V7 | 1 | 0.896 0.748 0.639 | 13 | 11.596 | +1.404 | 11.18 | 1.39 | +2.48 |
| V8 | 1 | 0.110 0.255 0.358 | 13 | 11.596 | +1.404 | 11.12 | 1.38 | +2.47 |
| V9 | 1 | 0.388 0.750 0.142 | 13 | 11.598 | +1.402 | 11.12 | 1.38 | +2.47 |
| V10 | 1 | 0.942 0.252 0.193 | 13 | 11.596 | +1.404 | 11.12 | 1.38 | +2.47 |
| V11 | 1 | 0.555 0.749 0.309 | 13 | 11.596 | +1.404 | 11.09 | 1.38 | +2.47 |
| V12 | 1 | 0.775 0.247 0.029 | 13 | 11.594 | +1.406 | 11.16 | 1.39 | +2.48 |
| Cl1 | 1 | 0.333 0.664 0.837 | 7 | 7.755 | -0.755 | 29.04 | 1.91 | +0.01 |
| Cl2 | 1 | 0.790 0.833 0.776 | 7 | 7.760 | -0.760 | 29.07 | 1.91 | +0.01 |
| Cl3 | 1 | 0.338 0.336 0.830 | 7 | 7.751 | -0.751 | 28.47 | 1.89 | +0.01 |
| Cl4 | 1 | 0.007 0.665 0.998 | 7 | 7.746 | -0.746 | 28.40 | 1.89 | +0.01 |
| Cl5 | 1 | 0.034 0.584 0.775 | 7 | 7.747 | -0.747 | 28.43 | 1.89 | +0.01 |
| Cl6 | 1 | 0.639 0.412 0.892 | 7 | 7.744 | -0.744 | 28.01 | 1.88 | +0.01 |
| Cl7 | 1 | 0.089 0.914 0.837 | 7 | 7.753 | -0.753 | 28.70 | 1.90 | +0.01 |
| Cl8 | 1 | 0.114 0.831 0.614 | 7 | 7.765 | -0.765 | 30.02 | 1.93 | +0.01 |
| Cl9 | 1 | 0.881 0.164 0.891 | 7 | 7.747 | -0.747 | 28.40 | 1.89 | +0.01 |
| Cl10 | 1 | 0.580 0.085 0.829 | 7 | 7.753 | -0.753 | 28.61 | 1.90 | +0.01 |
| Cl11 | 1 | 0.558 0.163 0.053 | 7 | 7.741 | -0.741 | 27.83 | 1.88 | +0.01 |
| Cl12 | 1 | 0.661 0.337 0.669 | 7 | 7.755 | -0.755 | 28.91 | 1.90 | +0.01 |
| Cl13 | 1 | 0.997 0.666 0.500 | 7 | 7.753 | -0.753 | 29.34 | 1.91 | +0.01 |
| Cl14 | 1 | 0.451 0.833 0.447 | 7 | 7.757 | -0.757 | 29.41 | 1.91 | +0.01 |
| Cl15 | 1 | 0.005 0.341 0.494 | 7 | 7.753 | -0.753 | 28.94 | 1.90 | +0.01 |
| Cl16 | 1 | 0.677 0.664 0.666 | 7 | 7.756 | -0.756 | 29.05 | 1.91 | +0.01 |
| Cl17 | 1 | 0.691 0.583 0.445 | 7 | 7.759 | -0.759 | 29.64 | 1.92 | +0.01 |
| Cl18 | 1 | 0.309 0.420 0.556 | 7 | 7.752 | -0.752 | 29.08 | 1.91 | +0.01 |
| Cl19 | 1 | 0.758 0.914 0.501 | 7 | 7.753 | -0.753 | 29.04 | 1.91 | +0.01 |
| Cl20 | 1 | 0.774 0.832 0.282 | 7 | 7.748 | -0.748 | 28.71 | 1.90 | +0.01 |
| Cl21 | 1 | 0.550 0.173 0.552 | 7 | 7.760 | -0.760 | 29.43 | 1.92 | +0.01 |
| Cl22 | 1 | 0.249 0.090 0.494 | 7 | 7.753 | -0.753 | 28.71 | 1.90 | +0.01 |
| Cl23 | 1 | 0.224 0.171 0.715 | 7 | 7.755 | -0.755 | 28.87 | 1.90 | +0.01 |
| Cl24 | 1 | 0.328 0.340 0.332 | 7 | 7.754 | -0.754 | 28.77 | 1.90 | +0.01 |
| Cl25 | 1 | 0.660 0.665 0.172 | 7 | 7.753 | -0.753 | 29.02 | 1.91 | +0.01 |
| Cl26 | 1 | 0.115 0.831 0.112 | 7 | 7.755 | -0.755 | 29.22 | 1.91 | +0.01 |
| Cl27 | 1 | 0.669 0.333 0.166 | 7 | 7.751 | -0.751 | 28.69 | 1.90 | +0.01 |
| Cl28 | 1 | 0.336 0.666 0.333 | 7 | 7.763 | -0.763 | 30.02 | 1.93 | +0.01 |
| Cl29 | 1 | 0.359 0.584 0.112 | 7 | 7.749 | -0.749 | 28.46 | 1.89 | +0.01 |
| Cl30 | 1 | 0.971 0.419 0.222 | 7 | 7.754 | -0.754 | 29.19 | 1.91 | +0.01 |
| Cl31 | 1 | 0.416 0.915 0.173 | 7 | 7.753 | -0.753 | 28.61 | 1.90 | +0.01 |
| Cl32 | 1 | 0.442 0.833 0.951 | 7 | 7.762 | -0.762 | 29.04 | 1.91 | +0.01 |
| Cl33 | 1 | 0.216 0.169 0.222 | 7 | 7.748 | -0.748 | 28.44 | 1.89 | +0.01 |
| Cl34 | 1 | 0.914 0.084 0.168 | 7 | 7.752 | -0.752 | 28.96 | 1.91 | +0.01 |
| Cl35 | 1 | 0.893 0.170 0.385 | 7 | 7.761 | -0.761 | 29.59 | 1.92 | +0.01 |
| Cl36 | 1 | 0.992 0.334 0.002 | 7 | 7.754 | -0.754 | 28.55 | 1.90 | +0.01 |

For an error bar the charges were found again in r²SCAN+U with lighter settings: 500 eV, a 1×1×1 mesh, a grid of 120×160×180 points and no rVV10.

```
* Integrated atomic properties
# Integrable properties 1 to 4
# Id   cp   ncp   Name  Z   mult     Volume            Pop             Lap          electrons
  1    1    1      Cl   17  --   1.95951309E+02  1.86472651E+01 -4.44454324E-01  7.75762706E+00
  2    2    2      Cl   17  --   1.96151803E+02  1.75465217E+01 -1.45558628E+01  7.76113824E+00
  3    3    3      Cl   17  --   1.92193653E+02  1.71626483E+01  2.04967537E+01  7.75374941E+00
  4    4    4      Cl   17  --   1.91692658E+02  1.74170011E+01 -2.16661485E+00  7.74949437E+00
  5    5    5      Cl   17  --   1.91886116E+02  1.73570410E+01 -2.47497530E+00  7.74918139E+00
  6    6    6      Cl   17  --   1.89048143E+02  1.73112237E+01 -9.99207129E+00  7.74561414E+00
  7    7    7      Cl   17  --   1.93645006E+02  1.75049106E+01  7.35256018E-01  7.75469861E+00
  8    8    8      Cl   17  --   2.02564936E+02  1.74056344E+01 -3.41575471E-01  7.76623970E+00
  9    9    9      Cl   17  --   1.91664701E+02  1.73366805E+01 -1.78468913E+00  7.74952352E+00
  10   10   10     Cl   17  --   1.93097628E+02  1.72731286E+01  4.58739026E+00  7.75560749E+00
  11   11   11     Cl   17  --   1.87872299E+02  1.75998605E+01  2.87782157E-01  7.74518012E+00
  12   12   12     Cl   17  --   1.95083800E+02  1.72425017E+01 -2.80931754E+00  7.75639731E+00
  13   13   13     Cl   17  --   1.97949803E+02  1.72850802E+01  7.88311541E-01  7.75396544E+00
  14   14   14     Cl   17  --   1.98456770E+02  1.74076918E+01 -1.21118813E+00  7.75856756E+00
  15   15   15     Cl   17  --   1.95230660E+02  1.72089412E+01  1.70587776E+01  7.75522422E+00
  16   16   16     Cl   17  --   1.96006561E+02  1.84717118E+01 -4.42785940E-01  7.75748456E+00
  17   17   17     Cl   17  --   1.99977610E+02  1.83611919E+01 -1.65894971E-01  7.76026118E+00
  18   18   18     Cl   17  --   1.96179104E+02  1.79815232E+01  3.80799234E+00  7.75264880E+00
  19   19   19     Cl   17  --   1.95938749E+02  1.77387801E+01 -4.70186470E+00  7.75416132E+00
  20   20   20     Cl   17  --   1.93715952E+02  1.81142082E+01  3.67969432E+00  7.74930751E+00
  21   21   21     Cl   17  --   1.98580330E+02  1.77467310E+01 -6.14218515E+00  7.76205116E+00
  22   22   22     Cl   17  --   1.93717499E+02  1.75605743E+01 -4.62441090E+00  7.75496018E+00
  23   23   23     Cl   17  --   1.94773728E+02  1.77182701E+01  2.84872075E+00  7.75665722E+00
  24   24   24     Cl   17  --   1.94153142E+02  1.72475349E+01 -3.46211811E+00  7.75575656E+00
  25   25   25     Cl   17  --   1.95765872E+02  1.73445995E+01  4.18600047E+00  7.75509398E+00
  26   26   26     Cl   17  --   1.97196676E+02  1.86009674E+01 -4.06832436E-01  7.75652610E+00
  27   27   27     Cl   17  --   1.93641193E+02  1.75259748E+01  1.30585062E+00  7.75350515E+00
  28   28   28     Cl   17  --   2.02509009E+02  1.75007309E+01  4.07643200E-02  7.76449799E+00
  29   29   29     Cl   17  --   1.92034136E+02  1.73735470E+01 -7.60893572E+00  7.75133343E+00
  30   30   30     Cl   17  --   1.96962821E+02  1.77662948E+01  2.75181657E+00  7.75600526E+00
  31   31   31     Cl   17  --   1.93056188E+02  1.75581370E+01  5.79717989E-01  7.75345418E+00
  32   32   32     Cl   17  --   1.96020395E+02  1.77251972E+01  5.03469449E-01  7.76410826E+00
  33   33   33     Cl   17  --   1.91928260E+02  2.08073777E+01 -1.39892992E+00  7.75017856E+00
  34   34   34     Cl   17  --   1.95445742E+02  1.71884351E+01 -6.14490900E+00  7.75367266E+00
  35   35   35     Cl   17  --   1.99714396E+02  1.74579716E+01 -4.42278838E-01  7.76336332E+00
  36   36   36     Cl   17  --   1.92670671E+02  1.73246238E+01 -8.30285583E-01  7.75638727E+00
  37   37   37     K    19  --   1.48353694E+02  1.76435377E+01 -2.79363316E-01  8.11090108E+00
  38   38   38     K    19  --   1.51323676E+02  1.75073402E+01 -1.44961781E-01  8.10638711E+00
  39   39   39     K    19  --   1.48394026E+02  1.81972708E+01 -8.64321377E-01  8.11142073E+00
  40   40   40     K    19  --   1.48936196E+02  1.72771935E+01 -6.27363891E-01  8.11048263E+00
  41   41   41     V    23  --   7.50487499E+01  2.14704075E+01 -7.05235708E-01  1.15927487E+01
  42   42   42     V    23  --   7.45516048E+01  2.45092824E+01  4.75069454E+00  1.15911024E+01
  43   43   43     V    23  --   7.47203498E+01  2.12050281E+01 -3.35349251E+00  1.15904675E+01
  44   44   44     V    23  --   7.50509765E+01  2.06116362E+01 -3.83561702E-02  1.15944118E+01
  45   45   45     V    23  --   7.50490529E+01  2.31082611E+01  2.51400985E+00  1.15919819E+01
  46   46   46     V    23  --   7.48317979E+01  2.15875492E+01 -2.08028435E+00  1.15917413E+01
  47   47   47     V    23  --   7.52937007E+01  2.09367274E+01 -2.30698680E+00  1.15919252E+01
  48   48   48     V    23  --   7.48873065E+01  2.11278276E+01 -2.43995590E-02  1.15916443E+01
  49   49   49     V    23  --   7.49611607E+01  2.05873196E+01 -1.66885897E+00  1.15945984E+01
  50   50   50     V    23  --   7.49483798E+01  2.26798543E+01  2.74759187E+00  1.15919506E+01
  51   51   51     V    23  --   7.47190190E+01  2.05317332E+01  8.10638838E-01  1.15918292E+01
  52   52   52     V    23  --   7.52288631E+01  2.16209030E+01  1.34952786E+00  1.15906101E+01
  53   53   53     Rb   37  --   1.83893911E+02  3.53307481E+01 -3.23416848E-01  8.11867964E+00
  54   54   54     Rb   37  --   1.85541416E+02  3.45084294E+01  4.62395217E-01  8.11647675E+00
  55   55   55     Rb   37  --   1.84829281E+02  3.45237796E+01 -3.16947538E+00  8.11645454E+00
  56   56   56     Rb   37  --   1.82753087E+02  4.73041753E+01 -1.32726223E+00  8.12011031E+00
  57   57   57     Tl   81  --   2.07265367E+02  9.63437209E+01 -2.39761289E+00  1.41995383E+01
  58   58   58     Tl   81  --   2.07483994E+02  8.87774073E+01 -3.35560528E-01  1.42006980E+01
  59   59   59     Tl   81  --   2.09659283E+02  7.80316050E+01  4.97473977E+00  1.41953745E+01
  60   60   60     Tl   81  --   2.10472702E+02  8.34036262E+01  1.05312364E+01  1.41948393E+01
------------------------------------------------------------------------------------------------
  Sum                            1.00906749E+04  1.46564588E+03  9.00257646E-12  5.39999998E+02
```

critic2 took 14.8 s, reading the grids included, with 16 threads (AMD EPYC).

Then they were found with those settings in the hybrid HSE06, with no U.

```
       N       E                     dE             d eps       ncg     rms          rms(c)
DAV:   1    -0.392550469879E+03   -0.39255E+03   -0.79725E+00  1824   0.138E+01    0.675E+00
DAV:   2    -0.392651073671E+03   -0.10060E+00   -0.73426E-01  2624   0.433E+00    0.100E+01
DAV:   3    -0.392652008829E+03   -0.93516E-03   -0.86872E-02  2528   0.155E+00    0.803E+00
DAV:   4    -0.392650488383E+03    0.15204E-02   -0.19923E-02  1600   0.645E-01    0.665E+00
DAV:   5    -0.392649539743E+03    0.94864E-03   -0.11711E-02  1536   0.423E-01    0.513E+00
DAV:   6    -0.392648853285E+03    0.68646E-03   -0.44055E-03  1200   0.364E-01    0.409E+00
DAV:   7    -0.392648460256E+03    0.39303E-03   -0.32438E-03  1200   0.338E-01    0.314E+00
DAV:   8    -0.392648382879E+03    0.77377E-04   -0.34361E-03  1168   0.353E-01    0.240E+00
DAV:   9    -0.392648384947E+03   -0.20674E-05   -0.18731E-03  1104   0.315E-01    0.183E+00
DAV:  10    -0.392648439828E+03   -0.54881E-04   -0.15937E-03  1056   0.305E-01    0.140E+00
DAV:  11    -0.392648520826E+03   -0.80999E-04   -0.13153E-03  1040   0.283E-01    0.106E+00
DAV:  12    -0.392648604776E+03   -0.83949E-04   -0.10650E-03   960   0.265E-01    0.789E-01
DAV:  13    -0.392648686157E+03   -0.81381E-04   -0.89583E-04   912   0.244E-01    0.589E-01
DAV:  14    -0.392648758310E+03   -0.72153E-04   -0.74377E-04   864   0.225E-01
   1 F= -.39264876E+03 E0= -.39264876E+03  d E =-.205106E-22  mag=    36.0000
```

```
* Integrated atomic properties
# Integrable properties 1 to 4
# Id   cp   ncp   Name  Z   mult     Volume            Pop             Lap          electrons
  1    1    1      Cl   17  --   1.95754654E+02  1.86482861E+01 -3.53500723E-01  7.75834111E+00
  2    2    2      Cl   17  --   1.95918181E+02  1.75460903E+01 -1.47239209E+01  7.76106494E+00
  3    3    3      Cl   17  --   1.92008325E+02  1.71647441E+01  2.04375785E+01  7.75424119E+00
  4    4    4      Cl   17  --   1.91616597E+02  1.74204202E+01 -2.32557059E+00  7.75198469E+00
  5    5    5      Cl   17  --   1.91771052E+02  1.73591254E+01 -2.43063129E+00  7.75133309E+00
  6    6    6      Cl   17  --   1.88916835E+02  1.73139751E+01 -1.00862195E+01  7.74695858E+00
  7    7    7      Cl   17  --   1.93452277E+02  1.75059670E+01  9.51330139E-01  7.75520104E+00
  8    8    8      Cl   17  --   2.02295987E+02  1.74043174E+01 -3.02496599E-01  7.76637277E+00
  9    9    9      Cl   17  --   1.91540706E+02  1.73400527E+01 -1.70927575E+00  7.75128115E+00
  10   10   10     Cl   17  --   1.92912739E+02  1.72746749E+01  5.00977839E+00  7.75590501E+00
  11   11   11     Cl   17  --   1.87854143E+02  1.76053640E+01  8.13833535E-01  7.74882668E+00
  12   12   12     Cl   17  --   1.94889394E+02  1.72433698E+01 -2.42699976E+00  7.75694613E+00
  13   13   13     Cl   17  --   1.97791227E+02  1.72856994E+01  6.55343586E-01  7.75620358E+00
  14   14   14     Cl   17  --   1.98281485E+02  1.74083207E+01 -1.09513091E+00  7.76054219E+00
  15   15   15     Cl   17  --   1.95067339E+02  1.72098973E+01  1.62335948E+01  7.75645571E+00
  16   16   16     Cl   17  --   1.95874087E+02  1.84727025E+01  1.01927383E-01  7.75953008E+00
  17   17   17     Cl   17  --   1.99734734E+02  1.83602006E+01  3.44007712E-01  7.76077704E+00
  18   18   18     Cl   17  --   1.95990756E+02  1.79820338E+01  4.05232308E+00  7.75372094E+00
  19   19   19     Cl   17  --   1.95817834E+02  1.77400716E+01 -4.35758048E+00  7.75653778E+00
  20   20   20     Cl   17  --   1.93665253E+02  1.81176133E+01  3.49195058E+00  7.75306468E+00
  21   21   21     Cl   17  --   1.98324666E+02  1.77461601E+01 -6.24322588E+00  7.76166474E+00
  22   22   22     Cl   17  --   1.93546608E+02  1.75613439E+01 -4.43539985E+00  7.75593842E+00
  23   23   23     Cl   17  --   1.94623002E+02  1.77199139E+01  2.79338676E+00  7.75770588E+00
  24   24   24     Cl   17  --   1.94000198E+02  1.72492972E+01 -3.25793998E+00  7.75719192E+00
  25   25   25     Cl   17  --   1.95603186E+02  1.73460132E+01  4.54734284E+00  7.75628455E+00
  26   26   26     Cl   17  --   1.96990750E+02  1.86022150E+01 -3.13228108E-01  7.75699002E+00
  27   27   27     Cl   17  --   1.93456860E+02  1.75278795E+01  1.33618565E+00  7.75404124E+00
  28   28   28     Cl   17  --   2.02226731E+02  1.74993744E+01  2.45528043E-01  7.76435583E+00
  29   29   29     Cl   17  --   1.91875256E+02  1.73753473E+01 -7.37671805E+00  7.75234595E+00
  30   30   30     Cl   17  --   1.96739706E+02  1.77673907E+01  3.36874364E+00  7.75616969E+00
  31   31   31     Cl   17  --   1.92875376E+02  1.75597969E+01  6.39863563E-01  7.75438770E+00
  32   32   32     Cl   17  --   1.95760945E+02  1.77248974E+01  7.22294730E-01  7.76314200E+00
  33   33   33     Cl   17  --   1.91818376E+02  2.08109217E+01 -9.88507004E-01  7.75227895E+00
  34   34   34     Cl   17  --   1.95226082E+02  1.71899757E+01 -5.94512909E+00  7.75373385E+00
  35   35   35     Cl   17  --   1.99424762E+02  1.74574026E+01 -3.95053920E-01  7.76253292E+00
  36   36   36     Cl   17  --   1.92478219E+02  1.73265447E+01 -1.09873018E+00  7.75627239E+00
  37   37   37     K    19  --   1.48845288E+02  1.76424193E+01 -3.69035343E-01  8.11173322E+00
  38   38   38     K    19  --   1.51851400E+02  1.75062992E+01 -2.42711369E-01  8.10704873E+00
  39   39   39     K    19  --   1.48871833E+02  1.81962629E+01 -8.93395686E-01  8.11184894E+00
  40   40   40     K    19  --   1.49430038E+02  1.72761242E+01 -5.62062651E-01  8.11122071E+00
  41   41   41     V    23  --   7.55070755E+01  2.14745129E+01 -1.06824813E+00  1.15971168E+01
  42   42   42     V    23  --   7.49975790E+01  2.45145775E+01  3.75072240E+00  1.15957546E+01
  43   43   43     V    23  --   7.51767577E+01  2.12095893E+01 -3.52389798E+00  1.15951254E+01
  44   44   44     V    23  --   7.55209393E+01  2.06158526E+01 -1.00220536E-01  1.15990515E+01
  45   45   45     V    23  --   7.55050472E+01  2.31121399E+01  1.73035306E+00  1.15964341E+01
  46   46   46     V    23  --   7.52889764E+01  2.15915741E+01 -2.39247660E+00  1.15963127E+01
  47   47   47     V    23  --   7.57528635E+01  2.09403646E+01 -2.35415218E+00  1.15961401E+01
  48   48   48     V    23  --   7.53509837E+01  2.11322483E+01 -3.64551943E-02  1.15964218E+01
  49   49   49     V    23  --   7.54267615E+01  2.05915432E+01 -1.70769895E+00  1.15991233E+01
  50   50   50     V    23  --   7.54095862E+01  2.26846149E+01  2.15343200E+00  1.15965832E+01
  51   51   51     V    23  --   7.51849813E+01  2.05358326E+01  6.72070232E-01  1.15964403E+01
  52   52   52     V    23  --   7.56771220E+01  2.16266335E+01  1.38058438E+00  1.15944590E+01
  53   53   53     Rb   37  --   1.84203061E+02  3.53300921E+01 -1.84758208E+00  8.11666043E+00
  54   54   54     Rb   37  --   1.85925622E+02  3.45073552E+01  4.71229459E-01  8.11686520E+00
  55   55   55     Rb   37  --   1.85207853E+02  3.45227651E+01 -2.31992587E+00  8.11655020E+00
  56   56   56     Rb   37  --   1.83075100E+02  4.73035822E+01 -1.53602266E+00  8.11908554E+00
  57   57   57     Tl   81  --   2.06612906E+02  9.63210630E+01 -2.44571381E+00  1.41763225E+01
  58   58   58     Tl   81  --   2.06859847E+02  8.87541128E+01 -5.30210155E-01  1.41786561E+01
  59   59   59     Tl   81  --   2.09030891E+02  7.80082510E+01  5.08287125E+00  1.41728403E+01
  60   60   60     Tl   81  --   2.09838076E+02  8.33805915E+01  1.08087920E+01  1.41718783E+01
------------------------------------------------------------------------------------------------
  Sum                            1.00906749E+04  1.46564580E+03  1.14770415E-11  5.39999998E+02
```

The error bar is the root of the sum of the squares of the two changes in each element's mean. It covers the settings and the choice between these two functionals, and not the choice of how to divide space.

| Element | First run (e) | Lighter settings (e) | HSE06 (e) | ± |
| --- | --- | --- | --- | --- |
| Rb | +0.880 | +0.882 | +0.883 | 0.002 |
| K | +0.888 | +0.890 | +0.890 | 0.003 |
| Tl | +0.801 | +0.802 | +0.825 | 0.023 |
| V | +1.404 | +1.408 | +1.403 | 0.006 |
| Cl | -0.753 | -0.755 | -0.756 | 0.002 |

Hirshfeld's rule divides space otherwise. It shares the density at each point among the atoms in proportion to their free, neutral densities, and usually gives smaller charges. Here it was applied to the smooth valence density of the first run.

```
* Integrated atomic properties
# Integrable properties 1 to 4
# Id   cp   ncp   Name  Z   mult     Volume            Pop             Lap          electrons
  1    1    1      Cl   17  --   1.48310362E+02  1.70225220E+01 -1.30376746E+00  7.12133865E+00
  2    2    2      Cl   17  --   1.49034670E+02  1.68170122E+01 -1.29764338E+00  7.12682777E+00
  3    3    3      Cl   17  --   1.47272923E+02  1.67333405E+01 -1.26532346E+00  7.12835108E+00
  4    4    4      Cl   17  --   1.46521978E+02  1.69276724E+01 -1.26622492E+00  7.12345536E+00
  5    5    5      Cl   17  --   1.46999553E+02  1.71801959E+01 -1.27195745E+00  7.12255707E+00
  6    6    6      Cl   17  --   1.45671040E+02  1.72890495E+01 -1.26042978E+00  7.12622729E+00
  7    7    7      Cl   17  --   1.47671022E+02  1.69749203E+01 -1.29014835E+00  7.12306194E+00
  8    8    8      Cl   17  --   1.50591942E+02  1.66435926E+01 -1.32400000E+00  7.11776157E+00
  9    9    9      Cl   17  --   1.46780250E+02  1.68626700E+01 -1.26967217E+00  7.12507203E+00
  10   10   10     Cl   17  --   1.47268648E+02  1.68098052E+01 -1.29162597E+00  7.12191293E+00
  11   11   11     Cl   17  --   1.44847373E+02  1.66872312E+01 -1.24110878E+00  7.12773344E+00
  12   12   12     Cl   17  --   1.47376733E+02  1.67700170E+01 -1.29263426E+00  7.12072214E+00
  13   13   13     Cl   17  --   1.48920998E+02  1.69994116E+01 -1.29223923E+00  7.11959024E+00
  14   14   14     Cl   17  --   1.49092243E+02  1.70047311E+01 -1.30791621E+00  7.12029028E+00
  15   15   15     Cl   17  --   1.47625730E+02  1.67968137E+01 -1.29194833E+00  7.12008445E+00
  16   16   16     Cl   17  --   1.48208373E+02  1.67291065E+01 -1.30050204E+00  7.12012345E+00
  17   17   17     Cl   17  --   1.50616123E+02  1.71241163E+01 -1.30101207E+00  7.12266284E+00
  18   18   18     Cl   17  --   1.48541059E+02  1.68732750E+01 -1.28370704E+00  7.11966511E+00
  19   19   19     Cl   17  --   1.48518378E+02  1.70040525E+01 -1.29850298E+00  7.12000309E+00
  20   20   20     Cl   17  --   1.47145598E+02  1.70154379E+01 -1.26878202E+00  7.12450864E+00
  21   21   21     Cl   17  --   1.50006384E+02  1.70133393E+01 -1.30257125E+00  7.12515843E+00
  22   22   22     Cl   17  --   1.47535012E+02  1.72992543E+01 -1.29600398E+00  7.12263550E+00
  23   23   23     Cl   17  --   1.47815159E+02  1.69106029E+01 -1.30204935E+00  7.12030057E+00
  24   24   24     Cl   17  --   1.47971526E+02  1.71895790E+01 -1.27192263E+00  7.12698107E+00
  25   25   25     Cl   17  --   1.48192368E+02  1.80607787E+01 -1.31262767E+00  7.12032083E+00
  26   26   26     Cl   17  --   1.48679026E+02  1.67192311E+01 -1.28943460E+00  7.12309437E+00
  27   27   27     Cl   17  --   1.48032452E+02  1.70479677E+01 -1.27117113E+00  7.12730930E+00
  28   28   28     Cl   17  --   1.50439505E+02  1.75662128E+01 -1.32933923E+00  7.11665835E+00
  29   29   29     Cl   17  --   1.46284995E+02  1.70694360E+01 -1.28828268E+00  7.11772823E+00
  30   30   30     Cl   17  --   1.49065480E+02  1.70032269E+01 -1.28899939E+00  7.12114626E+00
  31   31   31     Cl   17  --   1.47948607E+02  1.69064275E+01 -1.26165194E+00  7.13034500E+00
  32   32   32     Cl   17  --   1.48833203E+02  1.69109798E+01 -1.29925980E+00  7.12755210E+00
  33   33   33     Cl   17  --   1.46482608E+02  1.71830760E+01 -1.27559221E+00  7.12392543E+00
  34   34   34     Cl   17  --   1.49306675E+02  1.69582018E+01 -1.26634172E+00  7.12971521E+00
  35   35   35     Cl   17  --   1.50216108E+02  1.68245267E+01 -1.29442329E+00  7.12488825E+00
  36   36   36     Cl   17  --   1.47683572E+02  1.71209614E+01 -1.27233694E+00  7.13078570E+00
  37   37   37     K    19  --   2.28480998E+02  1.85637330E+01  1.71249172E+00  8.77115628E+00
  38   38   38     K    19  --   2.33882915E+02  2.07087922E+01  1.70071624E+00  8.76142590E+00
  39   39   39     K    19  --   2.29062765E+02  1.89334558E+01  1.72196338E+00  8.77241002E+00
  40   40   40     K    19  --   2.29306998E+02  1.87185660E+01  1.69965727E+00  8.76610896E+00
  41   41   41     V    23  --   1.48593997E+02  2.39282312E+01  2.34678209E+00  1.29112264E+01
  42   42   42     V    23  --   1.46440927E+02  2.27304804E+01  2.38237418E+00  1.29203604E+01
  43   43   43     V    23  --   1.47553548E+02  2.21671019E+01  2.36942788E+00  1.29130886E+01
  44   44   44     V    23  --   1.49054112E+02  2.24399549E+01  2.34486189E+00  1.29098120E+01
  45   45   45     V    23  --   1.49056460E+02  2.22774454E+01  2.37107928E+00  1.29114798E+01
  46   46   46     V    23  --   1.47842401E+02  2.36104066E+01  2.35833737E+00  1.29122316E+01
  47   47   47     V    23  --   1.49539562E+02  2.33283263E+01  2.34357006E+00  1.29064971E+01
  48   48   48     V    23  --   1.48553916E+02  2.48597845E+01  2.35068987E+00  1.29133293E+01
  49   49   49     V    23  --   1.48927918E+02  2.37809785E+01  2.34537723E+00  1.29100243E+01
  50   50   50     V    23  --   1.48493816E+02  2.25138465E+01  2.37282002E+00  1.29140655E+01
  51   51   51     V    23  --   1.48870763E+02  2.29293390E+01  2.37496325E+00  1.29134378E+01
  52   52   52     V    23  --   1.47717436E+02  2.21486152E+01  2.40195966E+00  1.29188884E+01
  53   53   53     Rb   37  --   2.58441846E+02  3.55860655E+01  1.77504944E+00  8.77650621E+00
  54   54   54     Rb   37  --   2.60182328E+02  3.80010435E+01  1.72459919E+00  8.75946576E+00
  55   55   55     Rb   37  --   2.60123380E+02  3.66576254E+01  1.74256432E+00  8.76474058E+00
  56   56   56     Rb   37  --   2.56817564E+02  3.71144355E+01  1.77766534E+00  8.77827220E+00
  57   57   57     Tl   81  --   2.54007329E+02  7.81106797E+01  1.04060431E+00  1.46199023E+01
  58   58   58     Tl   81  --   2.53767884E+02  7.90577859E+01  1.02116164E+00  1.46153391E+01
  59   59   59     Tl   81  --   2.57039487E+02  7.44496172E+01  1.04265256E+00  1.46127888E+01
  60   60   60     Tl   81  --   2.57408889E+02  7.75203228E+01  1.01978548E+00  1.46069486E+01
------------------------------------------------------------------------------------------------
  Sum                            1.00906749E+04  1.42218541E+03 -5.14302823E-10  5.40000000E+02
```

critic2 took 65.3 s, reading the grids included, with 16 threads (Intel(R) Xeon(R) Processor).

| Element | Valence | Mean N | Hirshfeld charge (e) | Bader charge (e) |
| --- | --- | --- | --- | --- |
| Rb | 9 | 8.770 | +0.230 | +0.880 |
| K | 9 | 8.768 | +0.232 | +0.888 |
| Tl | 15 | 14.614 | +0.386 | +0.801 |
| V | 13 | 12.913 | +0.087 | +1.404 |
| Cl | 7 | 7.123 | -0.123 | -0.753 |

The nominal charges are oxidation states that were assumed with the composition, and not calculated, so they need not be this structure's. Against them the mean Bader charges are Rb +0.88 for +1 (88%), K +0.89 for +1 (89%), Tl +0.80 for +1 (80%), V +1.40 for +2 (70%) and Cl -0.75 for -1 (75%).

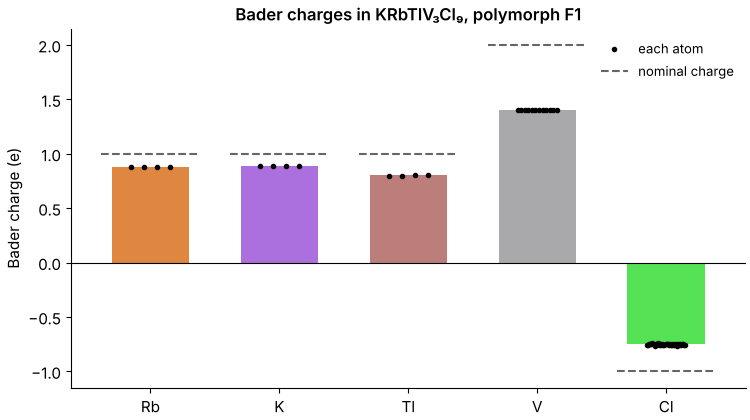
Ordering F1-355 (P1). The Bader charge of each atom (dots) and each element's mean (bars), with the assumed nominal charges (dashed).

Neighbours are pairs with no third atom in the sphere that they span, and within 1.2 times either atom's nearest distance, with each distance scaled by the two covalent radii. A contact with under a fifth of the density of the densest one between the same elements is left out, as is one whose line dips twice. Along each pair's straight line the density of all electrons was interpolated, and its least value found. That lies close to the bond critical point of an unbent bond. It is low where closed shells touch, and higher where electrons are shared. Its place divides the distance into two radii.

| Pair | Distance (Å) | In the cell | Least density (e/Å³) | First radius (Å) | Second radius (Å) |
| --- | --- | --- | --- | --- | --- |
| V2–Cl6 | 2.464 | 1 | 0.297 | 1.08 | 1.38 |
| V4–Cl18 | 2.464 | 1 | 0.303 | 1.08 | 1.38 |
| V3–Cl29 | 2.467 | 1 | 0.300 | 1.09 | 1.38 |
| V11–Cl17 | 2.468 | 1 | 0.300 | 1.09 | 1.38 |
| V8–Cl30 | 2.469 | 1 | 0.299 | 1.09 | 1.38 |
| V1–Cl7 | 2.472 | 1 | 0.296 | 1.09 | 1.38 |
| V2–Cl10 | 2.472 | 1 | 0.297 | 1.09 | 1.38 |
| V5–Cl13 | 2.472 | 1 | 0.297 | 1.09 | 1.38 |
| V7–Cl5 | 2.472 | 1 | 0.297 | 1.09 | 1.38 |
| V9–Cl31 | 2.472 | 1 | 0.297 | 1.09 | 1.38 |
| V9–Cl28 | 2.472 | 1 | 0.297 | 1.09 | 1.38 |
| V6–Cl24 | 2.473 | 1 | 0.296 | 1.09 | 1.38 |
| V10–Cl34 | 2.473 | 1 | 0.296 | 1.09 | 1.38 |
| V12–Cl6 | 2.473 | 1 | 0.296 | 1.09 | 1.38 |
| V11–Cl31 | 2.476 | 1 | 0.290 | 1.09 | 1.39 |
| V3–Cl7 | 2.477 | 1 | 0.289 | 1.09 | 1.39 |
| V6–Cl22 | 2.477 | 1 | 0.293 | 1.09 | 1.39 |
| V6–Cl15 | 2.477 | 1 | 0.293 | 1.09 | 1.39 |
| V8–Cl22 | 2.477 | 1 | 0.288 | 1.09 | 1.39 |
| V10–Cl27 | 2.477 | 1 | 0.293 | 1.09 | 1.39 |
| V11–Cl20 | 2.477 | 1 | 0.292 | 1.09 | 1.39 |
| V2–Cl3 | 2.478 | 1 | 0.293 | 1.09 | 1.39 |
| V3–Cl4 | 2.478 | 1 | 0.289 | 1.09 | 1.39 |
| V5–Cl19 | 2.478 | 1 | 0.293 | 1.09 | 1.39 |
| V10–Cl35 | 2.478 | 1 | 0.290 | 1.09 | 1.39 |
| V2–Cl12 | 2.479 | 1 | 0.292 | 1.09 | 1.39 |
| V3–Cl26 | 2.479 | 1 | 0.292 | 1.09 | 1.39 |
| V8–Cl33 | 2.479 | 1 | 0.291 | 1.09 | 1.39 |
| V1–Cl5 | 2.480 | 1 | 0.287 | 1.09 | 1.39 |
| V1–Cl4 | 2.480 | 1 | 0.291 | 1.09 | 1.39 |
| V1–Cl1 | 2.480 | 1 | 0.290 | 1.09 | 1.39 |
| V8–Cl35 | 2.480 | 1 | 0.291 | 1.09 | 1.39 |
| V9–Cl25 | 2.480 | 1 | 0.291 | 1.09 | 1.39 |
| V10–Cl36 | 2.480 | 1 | 0.291 | 1.09 | 1.39 |
| V11–Cl25 | 2.480 | 1 | 0.287 | 1.09 | 1.39 |
| V12–Cl11 | 2.480 | 1 | 0.290 | 1.09 | 1.39 |
| V3–Cl32 | 2.481 | 1 | 0.290 | 1.09 | 1.39 |
| V4–Cl21 | 2.481 | 1 | 0.290 | 1.09 | 1.39 |
| V7–Cl8 | 2.481 | 1 | 0.290 | 1.09 | 1.39 |
| V11–Cl14 | 2.481 | 1 | 0.289 | 1.09 | 1.39 |
| V1–Cl2 | 2.482 | 1 | 0.286 | 1.09 | 1.39 |
| V6–Cl21 | 2.482 | 1 | 0.287 | 1.09 | 1.39 |
| V7–Cl2 | 2.482 | 1 | 0.289 | 1.09 | 1.39 |
| V9–Cl29 | 2.482 | 1 | 0.285 | 1.09 | 1.39 |
| V4–Cl23 | 2.483 | 1 | 0.288 | 1.09 | 1.39 |
| V5–Cl16 | 2.483 | 1 | 0.288 | 1.09 | 1.39 |
| V12–Cl9 | 2.483 | 1 | 0.288 | 1.09 | 1.39 |
| V2–Cl9 | 2.484 | 1 | 0.285 | 1.09 | 1.39 |
| V4–Cl3 | 2.485 | 1 | 0.284 | 1.09 | 1.39 |
| V7–Cl13 | 2.485 | 1 | 0.284 | 1.09 | 1.39 |
| V9–Cl32 | 2.485 | 1 | 0.284 | 1.09 | 1.39 |
| V4–Cl12 | 2.486 | 1 | 0.283 | 1.09 | 1.39 |
| V5–Cl20 | 2.486 | 1 | 0.284 | 1.09 | 1.39 |
| V6–Cl23 | 2.486 | 1 | 0.283 | 1.09 | 1.39 |
| V8–Cl24 | 2.486 | 1 | 0.283 | 1.09 | 1.39 |
| V6–Cl18 | 2.487 | 1 | 0.282 | 1.09 | 1.39 |
| V11–Cl28 | 2.487 | 1 | 0.283 | 1.09 | 1.39 |
| V4–Cl10 | 2.488 | 1 | 0.282 | 1.09 | 1.39 |
| V5–Cl17 | 2.488 | 1 | 0.282 | 1.09 | 1.39 |
| V5–Cl14 | 2.489 | 1 | 0.282 | 1.10 | 1.39 |
| V8–Cl15 | 2.489 | 1 | 0.282 | 1.10 | 1.39 |
| V12–Cl27 | 2.489 | 1 | 0.282 | 1.10 | 1.39 |
| V12–Cl36 | 2.489 | 1 | 0.282 | 1.10 | 1.39 |
| V7–Cl19 | 2.490 | 1 | 0.281 | 1.10 | 1.39 |
| V9–Cl26 | 2.490 | 1 | 0.281 | 1.10 | 1.39 |
| V10–Cl33 | 2.490 | 1 | 0.281 | 1.10 | 1.39 |
| V10–Cl30 | 2.490 | 1 | 0.280 | 1.10 | 1.39 |
| V7–Cl16 | 2.492 | 1 | 0.279 | 1.10 | 1.40 |
| V1–Cl8 | 2.493 | 1 | 0.279 | 1.10 | 1.40 |
| V2–Cl11 | 2.493 | 1 | 0.279 | 1.10 | 1.40 |
| V12–Cl34 | 2.493 | 1 | 0.279 | 1.10 | 1.40 |
| V3–Cl1 | 2.494 | 1 | 0.278 | 1.10 | 1.40 |
| V11–V5 | 3.095 | 1 | 0.126 | 1.55 | 1.55 |
| V11–V9 | 3.096 | 1 | 0.127 | 1.55 | 1.55 |
| V4–V6 | 3.097 | 1 | 0.126 | 1.55 | 1.55 |
| V2–V4 | 3.099 | 1 | 0.126 | 1.55 | 1.55 |
| V3–V9 | 3.099 | 1 | 0.126 | 1.55 | 1.55 |
| V6–V8 | 3.100 | 1 | 0.126 | 1.55 | 1.55 |
| V10–V8 | 3.100 | 1 | 0.126 | 1.55 | 1.55 |
| V1–V3 | 3.101 | 1 | 0.126 | 1.55 | 1.55 |
| V10–V12 | 3.103 | 1 | 0.125 | 1.55 | 1.55 |
| V5–V7 | 3.106 | 1 | 0.125 | 1.55 | 1.55 |
| V12–V2 | 3.108 | 1 | 0.125 | 1.55 | 1.55 |
| V1–V7 | 3.109 | 1 | 0.125 | 1.55 | 1.55 |
| Tl2–Cl5 | 3.189 | 1 | 0.113 | 1.59 | 1.59 |
| Tl1–Cl29 | 3.199 | 1 | 0.111 | 1.60 | 1.60 |
| Tl3–Cl19 | 3.283 | 1 | 0.095 | 1.64 | 1.64 |
| Tl2–Cl15 | 3.290 | 1 | 0.093 | 1.65 | 1.65 |
| Tl2–Cl12 | 3.294 | 1 | 0.092 | 1.65 | 1.65 |
| Tl1–Cl3 | 3.301 | 1 | 0.091 | 1.65 | 1.65 |
| Tl4–Cl10 | 3.306 | 1 | 0.091 | 1.65 | 1.65 |
| Tl1–Cl36 | 3.327 | 1 | 0.087 | 1.66 | 1.66 |
| Tl4–Cl20 | 3.337 | 1 | 0.085 | 1.67 | 1.67 |
| Tl3–Cl11 | 3.345 | 1 | 0.084 | 1.67 | 1.67 |
| Tl4–Cl26 | 3.354 | 1 | 0.082 | 1.68 | 1.68 |
| Tl3–Cl33 | 3.366 | 1 | 0.080 | 1.68 | 1.68 |
| Tl2–Cl23 | 3.368 | 1 | 0.085 | 1.68 | 1.68 |
| Tl1–Cl33 | 3.378 | 1 | 0.084 | 1.69 | 1.69 |
| Tl3–Cl27 | 3.386 | 1 | 0.082 | 1.69 | 1.69 |
| Tl2–Cl16 | 3.408 | 1 | 0.079 | 1.70 | 1.70 |
| Tl4–Cl25 | 3.409 | 1 | 0.079 | 1.70 | 1.70 |
| Tl4–Cl11 | 3.411 | 1 | 0.078 | 1.71 | 1.71 |
| Tl4–Cl9 | 3.419 | 1 | 0.077 | 1.71 | 1.71 |
| Tl4–Cl4 | 3.424 | 1 | 0.077 | 1.71 | 1.71 |
| Tl1–Cl11 | 3.435 | 1 | 0.075 | 1.72 | 1.72 |
| Tl1–Cl4 | 3.435 | 1 | 0.074 | 1.72 | 1.72 |
| Tl3–Cl22 | 3.437 | 1 | 0.074 | 1.72 | 1.72 |
| Tl3–Cl34 | 3.440 | 1 | 0.074 | 1.72 | 1.72 |
| Tl1–Cl1 | 3.444 | 1 | 0.073 | 1.72 | 1.72 |
| Tl3–Cl20 | 3.447 | 1 | 0.073 | 1.72 | 1.72 |
| Tl2–Cl13 | 3.453 | 1 | 0.072 | 1.73 | 1.73 |
| Tl3–Cl14 | 3.453 | 1 | 0.072 | 1.73 | 1.73 |
| Tl2–Cl9 | 3.457 | 1 | 0.072 | 1.73 | 1.73 |
| Tl3–Cl24 | 3.463 | 1 | 0.071 | 1.73 | 1.73 |
| Tl1–Cl6 | 3.465 | 1 | 0.071 | 1.73 | 1.73 |
| Tl1–Cl30 | 3.465 | 1 | 0.071 | 1.73 | 1.73 |
| Tl2–Cl18 | 3.491 | 1 | 0.067 | 1.75 | 1.75 |
| Tl4–Cl7 | 3.494 | 1 | 0.067 | 1.75 | 1.75 |
| Tl4–Cl31 | 3.496 | 1 | 0.066 | 1.75 | 1.75 |
| Tl2–Cl6 | 3.499 | 1 | 0.066 | 1.75 | 1.75 |
| Rb4–Cl6 | 3.213 | 1 | 0.085 | 1.57 | 1.64 |
| Rb1–Cl31 | 3.286 | 1 | 0.073 | 1.61 | 1.68 |
| Rb3–Cl7 | 3.286 | 1 | 0.073 | 1.61 | 1.68 |
| Rb2–Cl22 | 3.295 | 1 | 0.072 | 1.61 | 1.68 |
| Rb4–Cl4 | 3.324 | 1 | 0.067 | 1.63 | 1.70 |
| Rb4–Cl25 | 3.339 | 1 | 0.065 | 1.64 | 1.70 |
| Rb3–Cl35 | 3.366 | 1 | 0.062 | 1.65 | 1.72 |
| Rb1–Cl9 | 3.374 | 1 | 0.061 | 1.65 | 1.72 |
| Rb2–Cl2 | 3.383 | 1 | 0.060 | 1.66 | 1.73 |
| Rb4–Cl32 | 3.398 | 1 | 0.062 | 1.67 | 1.73 |
| Rb1–Cl23 | 3.403 | 1 | 0.057 | 1.67 | 1.74 |
| Rb1–Cl36 | 3.404 | 1 | 0.061 | 1.67 | 1.74 |
| Rb4–Cl2 | 3.405 | 1 | 0.061 | 1.67 | 1.74 |
| Rb2–Cl32 | 3.407 | 1 | 0.057 | 1.67 | 1.74 |
| Rb3–Cl21 | 3.409 | 1 | 0.057 | 1.67 | 1.74 |
| Rb3–Cl12 | 3.416 | 1 | 0.060 | 1.67 | 1.74 |
| Rb1–Cl3 | 3.424 | 1 | 0.059 | 1.68 | 1.75 |
| Rb1–Cl32 | 3.439 | 1 | 0.057 | 1.69 | 1.75 |
| Rb2–Cl16 | 3.446 | 1 | 0.056 | 1.69 | 1.76 |
| Rb2–Cl1 | 3.454 | 1 | 0.056 | 1.69 | 1.76 |
| Rb3–Cl15 | 3.455 | 1 | 0.055 | 1.69 | 1.76 |
| Rb4–Cl36 | 3.457 | 1 | 0.055 | 1.69 | 1.76 |
| Rb3–Cl2 | 3.463 | 1 | 0.054 | 1.70 | 1.77 |
| Rb3–Cl10 | 3.465 | 1 | 0.054 | 1.70 | 1.77 |
| Rb1–Cl10 | 3.472 | 1 | 0.053 | 1.70 | 1.77 |
| Rb2–Cl23 | 3.474 | 1 | 0.053 | 1.70 | 1.77 |
| Rb3–Cl22 | 3.476 | 1 | 0.053 | 1.70 | 1.77 |
| Rb2–Cl21 | 3.479 | 1 | 0.052 | 1.70 | 1.77 |
| Rb2–Cl19 | 3.481 | 1 | 0.052 | 1.71 | 1.78 |
| Rb2–Cl7 | 3.482 | 1 | 0.052 | 1.71 | 1.78 |
| Rb1–Cl26 | 3.484 | 1 | 0.052 | 1.71 | 1.78 |
| Rb1–Cl34 | 3.494 | 1 | 0.051 | 1.71 | 1.78 |
| Rb4–Cl27 | 3.494 | 1 | 0.051 | 1.71 | 1.78 |
| Rb4–Cl29 | 3.500 | 1 | 0.050 | 1.71 | 1.79 |
| Rb3–Cl8 | 3.510 | 1 | 0.049 | 1.72 | 1.79 |
| Rb4–Cl5 | 3.525 | 1 | 0.048 | 1.73 | 1.80 |
| K1–Cl18 | 3.168 | 1 | 0.071 | 1.49 | 1.68 |
| K4–Cl17 | 3.187 | 1 | 0.068 | 1.50 | 1.69 |
| K3–Cl30 | 3.188 | 1 | 0.068 | 1.50 | 1.69 |
| K3–Cl13 | 3.256 | 1 | 0.058 | 1.53 | 1.73 |
| K2–Cl34 | 3.259 | 1 | 0.058 | 1.53 | 1.73 |
| K4–Cl24 | 3.259 | 1 | 0.058 | 1.53 | 1.73 |
| K1–Cl1 | 3.266 | 1 | 0.057 | 1.54 | 1.73 |
| K4–Cl27 | 3.268 | 1 | 0.057 | 1.54 | 1.73 |
| K1–Cl16 | 3.273 | 1 | 0.056 | 1.54 | 1.73 |
| K3–Cl28 | 3.280 | 1 | 0.055 | 1.54 | 1.74 |
| K2–Cl8 | 3.307 | 1 | 0.052 | 1.55 | 1.75 |
| K2–Cl14 | 3.338 | 1 | 0.049 | 1.57 | 1.77 |
| K3–Cl26 | 3.358 | 1 | 0.051 | 1.54 | 1.81 |
| K4–Cl21 | 3.360 | 1 | 0.050 | 1.55 | 1.81 |
| K3–Cl15 | 3.379 | 1 | 0.048 | 1.55 | 1.82 |
| K1–Cl12 | 3.385 | 1 | 0.047 | 1.56 | 1.83 |
| K3–Cl20 | 3.392 | 1 | 0.047 | 1.56 | 1.83 |
| K4–Cl25 | 3.393 | 1 | 0.047 | 1.56 | 1.83 |
| K1–Cl8 | 3.400 | 1 | 0.046 | 1.56 | 1.84 |
| K1–Cl14 | 3.405 | 1 | 0.046 | 1.57 | 1.84 |
| K1–Cl3 | 3.407 | 1 | 0.045 | 1.57 | 1.84 |
| K3–Cl24 | 3.410 | 1 | 0.045 | 1.57 | 1.84 |
| K4–Cl35 | 3.410 | 1 | 0.045 | 1.57 | 1.84 |
| K2–Cl31 | 3.414 | 1 | 0.045 | 1.57 | 1.84 |
| K2–Cl33 | 3.419 | 1 | 0.044 | 1.57 | 1.85 |
| K2–Cl28 | 3.424 | 1 | 0.044 | 1.58 | 1.85 |
| K2–Cl19 | 3.426 | 1 | 0.044 | 1.58 | 1.85 |
| K1–Cl5 | 3.437 | 1 | 0.043 | 1.58 | 1.86 |
| K4–Cl28 | 3.437 | 1 | 0.043 | 1.58 | 1.86 |
| K2–Cl13 | 3.439 | 1 | 0.043 | 1.58 | 1.86 |
| K2–Cl35 | 3.440 | 1 | 0.042 | 1.58 | 1.86 |
| K1–Cl17 | 3.444 | 1 | 0.042 | 1.58 | 1.86 |
| K3–Cl29 | 3.445 | 1 | 0.042 | 1.58 | 1.86 |
| K4–Cl18 | 3.466 | 1 | 0.040 | 1.59 | 1.87 |
| K4–Cl30 | 3.471 | 1 | 0.040 | 1.60 | 1.87 |
| K3–Cl17 | 3.499 | 1 | 0.037 | 1.61 | 1.89 |
| Tl2–V7 | 4.021 | 1 | 0.042 | 1.97 | 2.05 |
| Tl2–V6 | 4.058 | 1 | 0.039 | 1.99 | 2.07 |
| Tl3–V12 | 4.061 | 1 | 0.038 | 1.99 | 2.07 |
| Tl1–V10 | 4.067 | 1 | 0.038 | 1.99 | 2.07 |
| Tl4–V2 | 4.072 | 1 | 0.039 | 2.00 | 2.08 |
| Tl1–V2 | 4.086 | 1 | 0.038 | 2.00 | 2.08 |
| Tl3–V5 | 4.088 | 1 | 0.038 | 2.00 | 2.08 |
| Tl2–V2 | 4.105 | 1 | 0.037 | 2.01 | 2.09 |
| Tl4–V11 | 4.109 | 1 | 0.037 | 2.01 | 2.10 |
| Tl3–V8 | 4.113 | 1 | 0.036 | 2.02 | 2.10 |
| Tl4–V3 | 4.121 | 1 | 0.036 | 2.02 | 2.10 |
| Rb1–V9 | 4.083 | 1 | 0.030 | 1.88 | 2.20 |
| Rb4–V1 | 4.100 | 1 | 0.029 | 1.89 | 2.21 |
| Rb1–V12 | 4.103 | 1 | 0.029 | 1.89 | 2.22 |
| Rb4–V9 | 4.106 | 1 | 0.029 | 1.89 | 2.22 |
| Rb3–V1 | 4.109 | 1 | 0.030 | 1.89 | 2.22 |
| Rb3–V4 | 4.120 | 1 | 0.029 | 1.90 | 2.22 |
| Rb3–V8 | 4.122 | 1 | 0.029 | 1.90 | 2.23 |
| Rb1–V4 | 4.127 | 1 | 0.028 | 1.90 | 2.23 |
| Rb2–V7 | 4.133 | 1 | 0.028 | 1.90 | 2.23 |
| Rb2–V3 | 4.147 | 1 | 0.028 | 1.91 | 2.24 |
| K1–V4 | 4.005 | 1 | 0.029 | 1.76 | 2.24 |
| K3–V8 | 4.009 | 1 | 0.029 | 1.76 | 2.25 |
| K4–V11 | 4.020 | 1 | 0.028 | 1.77 | 2.25 |
| K4–V6 | 4.031 | 1 | 0.027 | 1.77 | 2.26 |
| K3–V9 | 4.046 | 1 | 0.026 | 1.78 | 2.27 |
| K1–V1 | 4.054 | 1 | 0.026 | 1.78 | 2.27 |
| K3–V5 | 4.054 | 1 | 0.026 | 1.78 | 2.27 |
| K1–V5 | 4.059 | 1 | 0.026 | 1.79 | 2.27 |
| K4–V10 | 4.060 | 1 | 0.026 | 1.79 | 2.27 |
| K2–V7 | 4.072 | 1 | 0.025 | 1.79 | 2.28 |
| K2–V10 | 4.075 | 1 | 0.026 | 1.75 | 2.32 |
| K2–V11 | 4.077 | 1 | 0.025 | 1.79 | 2.28 |

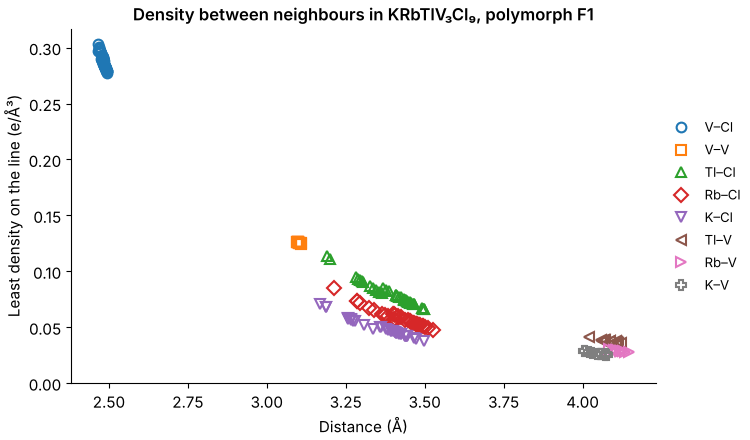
Ordering F1-355 (P1). The least electron density on the straight line between each pair of neighbours, against their distance.

This is the density in e/Å³ along the densest contact of each pair of elements, against the share of the way from the first atom to the second.

| Share | V–Cl, 2.46 Å | V–V, 3.10 Å | Tl–Cl, 3.19 Å | Rb–Cl, 3.21 Å | K–Cl, 3.17 Å | Tl–V, 4.02 Å | Rb–V, 4.08 Å | K–V, 4.00 Å |
| --- | --- | --- | --- | --- | --- | --- | --- | --- |
| 0.15 | 10.4 | 8.97 | 15.4 | 5.6 | 4.05 | 7.27 | 2.75 | 2.82 |
| 0.20 | 5.94 | 3.65 | 5.86 | 2.46 | 2.5 | 2.13 | 1.32 | 1.18 |
| 0.25 | 2.71 | 1.37 | 2.21 | 1.39 | 1.23 | 0.722 | 0.559 | 0.42 |
| 0.30 | 1.16 | 0.557 | 0.921 | 0.72 | 0.551 | 0.288 | 0.218 | 0.146 |
| 0.35 | 0.538 | 0.274 | 0.432 | 0.351 | 0.242 | 0.13 | 0.0872 | 0.0571 |
| 0.40 | 0.333 | 0.174 | 0.226 | 0.174 | 0.115 | 0.0684 | 0.0422 | 0.0323 |
| 0.45 | 0.306 | 0.137 | 0.139 | 0.101 | 0.0738 | 0.0459 | 0.0308 | 0.0293 |
| 0.50 | 0.367 | 0.127 | 0.113 | 0.0855 | 0.0768 | 0.0416 | 0.0325 | 0.0347 |
| 0.55 | 0.496 | 0.136 | 0.133 | 0.112 | 0.115 | 0.0472 | 0.0415 | 0.0455 |
| 0.60 | 0.701 | 0.174 | 0.203 | 0.186 | 0.198 | 0.0614 | 0.057 | 0.0622 |
| 0.65 | 1 | 0.274 | 0.35 | 0.336 | 0.357 | 0.0902 | 0.0851 | 0.0925 |
| 0.70 | 1.4 | 0.557 | 0.623 | 0.61 | 0.641 | 0.159 | 0.149 | 0.162 |
| 0.75 | 1.83 | 1.38 | 1.07 | 1.06 | 1.1 | 0.364 | 0.339 | 0.372 |
| 0.80 | 2.34 | 3.65 | 1.66 | 1.66 | 1.68 | 1.13 | 1.05 | 1.15 |
| 0.85 | 5.67 | 8.96 | 2.38 | 2.36 | 2.42 | 4.01 | 3.79 | 4.07 |

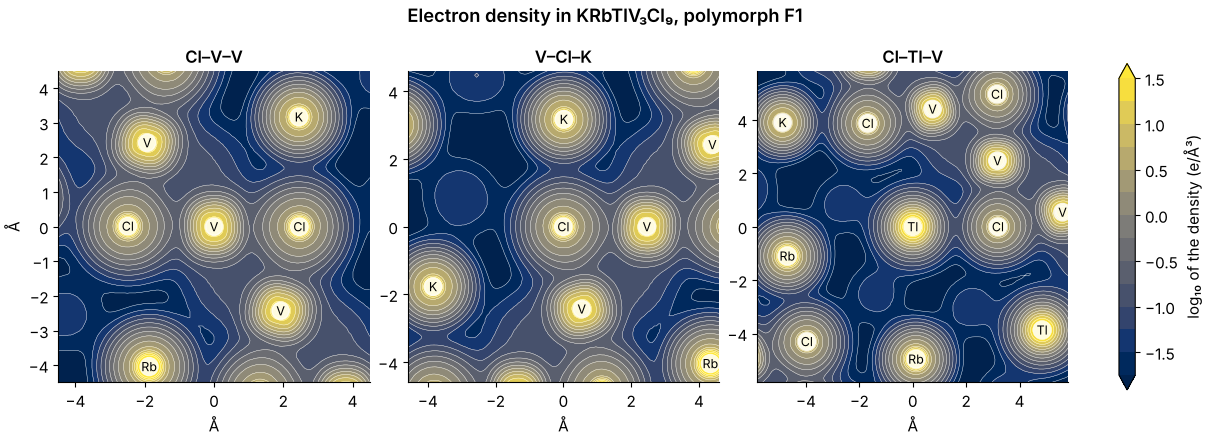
Ordering F1-355 (P1). The density of all electrons in planes through Cl–V–V, V–Cl–K and Cl–Tl–V, with contours a quarter of a decade apart. Atoms within 0.35 Å of a plane are labelled.

The electron localisation function, ELF, is near 1 where electrons pair, 0.5 in a uniform gas, and near 0 between closed shells. It was found from the smooth valence orbitals, as the mean of the two spins', on a grid of 56×80×90 points, so it is only qualitative near a nucleus, and means nothing inside the cores. These are its values along the same lines.

| Share | V–Cl | V–V | Tl–Cl | Rb–Cl | K–Cl | Tl–V | Rb–V | K–V |
| --- | --- | --- | --- | --- | --- | --- | --- | --- |
| 0.25 | 0.58 | 0.61 | 0.27 | 0.89 | 0.86 | 0.41 | 0.83 | 0.74 |
| 0.30 | 0.37 | 0.33 | 0.39 | 0.85 | 0.77 | 0.36 | 0.61 | 0.36 |
| 0.35 | 0.13 | 0.19 | 0.37 | 0.69 | 0.46 | 0.23 | 0.18 | 0.04 |
| 0.40 | 0.06 | 0.11 | 0.25 | 0.31 | 0.11 | 0.09 | 0.02 | 0.01 |
| 0.45 | 0.13 | 0.09 | 0.12 | 0.05 | 0.02 | 0.03 | 0.01 | 0.01 |
| 0.50 | 0.40 | 0.08 | 0.07 | 0.04 | 0.04 | 0.03 | 0.02 | 0.03 |
| 0.55 | 0.71 | 0.09 | 0.16 | 0.16 | 0.28 | 0.04 | 0.04 | 0.04 |
| 0.60 | 0.84 | 0.11 | 0.45 | 0.51 | 0.64 | 0.06 | 0.06 | 0.07 |
| 0.65 | 0.87 | 0.19 | 0.72 | 0.76 | 0.79 | 0.10 | 0.10 | 0.10 |
| 0.70 | 0.87 | 0.34 | 0.83 | 0.84 | 0.85 | 0.16 | 0.16 | 0.16 |
| 0.75 | 0.84 | 0.61 | 0.87 | 0.87 | 0.87 | 0.28 | 0.27 | 0.28 |

| Pair | Mean ELF where the density is least |
| --- | --- |
| V–Cl | 0.09 |
| V–V | 0.08 |
| Tl–Cl | 0.05 |
| Rb–Cl | 0.03 |
| K–Cl | 0.02 |
| Tl–V | 0.02 |
| Rb–V | 0.01 |
| K–V | 0.01 |

Its maxima above 0.6 that lie over 0.45 Å from every nucleus mark bonding pairs, lone pairs, or the closed outer shell of an anion or a cation. One this close to a heavy atom can lie inside its core. In a void with almost no density the function is unreliable. Those over 0.5 Å beyond the nearest atom's covalent radius aren't listed. This is the highest beside each site.

| Nearest site | ELF | Fractional position | Distance (Å) | Next nearest | Its distance (Å) |
| --- | --- | --- | --- | --- | --- |
| Cl36 | 0.90 | 0.964 0.400 0.978 | 0.78 | Rb4 | 2.79 |
| Cl2 | 0.90 | 0.768 0.900 0.756 | 0.79 | Rb3 | 2.81 |
| Cl5 | 0.90 | 0.982 0.550 0.822 | 0.79 | V1 | 2.84 |
| Cl26 | 0.90 | 0.089 0.900 0.089 | 0.80 | Rb1 | 2.84 |
| Cl29 | 0.90 | 0.304 0.550 0.156 | 0.78 | K3 | 2.81 |
| Cl32 | 0.90 | 0.411 0.900 0.933 | 0.78 | Rb1 | 2.74 |
| Cl28 | 0.90 | 0.357 0.600 0.356 | 0.77 | K4 | 2.81 |
| Cl3 | 0.90 | 0.321 0.400 0.800 | 0.76 | K1 | 2.72 |
| Cl12 | 0.90 | 0.732 0.300 0.644 | 0.79 | Rb3 | 2.72 |
| Cl19 | 0.90 | 0.679 0.950 0.522 | 0.81 | Rb2 | 2.82 |
| Cl27 | 0.90 | 0.643 0.400 0.144 | 0.79 | Rb4 | 2.87 |
| Cl15 | 0.90 | 0.946 0.312 0.533 | 0.76 | Rb3 | 2.84 |
| Cl33 | 0.90 | 0.232 0.100 0.244 | 0.80 | K2 | 2.73 |
| Cl10 | 0.90 | 0.661 0.050 0.811 | 0.80 | Rb3 | 2.84 |
| Cl8 | 0.90 | 0.089 0.900 0.589 | 0.80 | Rb3 | 2.86 |
| Cl17 | 0.90 | 0.768 0.550 0.422 | 0.78 | K3 | 2.86 |
| Cl35 | 0.90 | 0.911 0.100 0.411 | 0.82 | K2 | 2.80 |
| Cl25 | 0.90 | 0.679 0.600 0.200 | 0.77 | K4 | 2.71 |
| Cl13 | 0.90 | 0.018 0.600 0.522 | 0.77 | Tl2 | 2.82 |
| Cl20 | 0.90 | 0.750 0.900 0.256 | 0.79 | Tl3 | 2.82 |
| Cl30 | 0.90 | 0.893 0.450 0.244 | 0.78 | K4 | 2.81 |
| Cl21 | 0.90 | 0.589 0.212 0.500 | 0.80 | K4 | 2.64 |
| Cl22 | 0.90 | 0.196 0.050 0.533 | 0.79 | V8 | 2.88 |
| Cl16 | 0.90 | 0.607 0.700 0.689 | 0.77 | Rb2 | 2.77 |
| Cl34 | 0.90 | 0.857 0.050 0.211 | 0.79 | Tl3 | 2.79 |
| Cl7 | 0.90 | 0.143 0.950 0.800 | 0.76 | V3 | 2.84 |
| Cl4 | 0.90 | 0.018 0.600 0.022 | 0.77 | Tl1 | 2.87 |
| Cl14 | 0.90 | 0.393 0.800 0.489 | 0.79 | K1 | 2.77 |
| Cl18 | 0.90 | 0.232 0.450 0.578 | 0.76 | V6 | 2.83 |
| Cl1 | 0.90 | 0.393 0.700 0.800 | 0.80 | Rb2 | 2.76 |
| Cl23 | 0.90 | 0.250 0.100 0.733 | 0.84 | Rb2 | 2.75 |
| Cl31 | 0.90 | 0.339 0.950 0.189 | 0.76 | K2 | 2.83 |
| Cl24 | 0.90 | 0.411 0.312 0.311 | 0.79 | Cl27 | 2.79 |
| Cl11 | 0.90 | 0.482 0.188 0.078 | 0.75 | Cl33 | 2.84 |
| Cl6 | 0.90 | 0.696 0.450 0.856 | 0.79 | V12 | 2.83 |
| Cl9 | 0.90 | 0.911 0.100 0.911 | 0.75 | Tl4 | 2.85 |
| Rb4 | 0.90 | 0.732 0.638 0.978 | 0.78 | Cl4 | 2.78 |
| Rb2 | 0.90 | 0.482 0.862 0.733 | 0.76 | Cl32 | 2.90 |
| Rb1 | 0.90 | 0.179 0.138 0.933 | 0.78 | Cl9 | 2.84 |
| Rb3 | 0.90 | 0.875 0.150 0.600 | 0.77 | Cl15 | 2.84 |
| K4 | 0.88 | 0.607 0.362 0.367 | 0.69 | Cl24 | 2.86 |
| K3 | 0.88 | 0.036 0.638 0.311 | 0.68 | Cl13 | 2.78 |
| K1 | 0.88 | 0.393 0.638 0.633 | 0.67 | Cl16 | 2.91 |
| K2 | 0.88 | 0.089 0.950 0.389 | 0.67 | Cl35 | 2.89 |
| V12 | 0.83 | 0.804 0.250 0.056 | 0.52 | Cl36 | 2.18 |
| V1 | 0.83 | 0.089 0.750 0.833 | 0.51 | Cl7 | 2.18 |
| V5 | 0.83 | 0.696 0.750 0.444 | 0.53 | Cl20 | 2.18 |
| V10 | 0.83 | 0.911 0.250 0.167 | 0.54 | Cl27 | 2.17 |
| V3 | 0.83 | 0.196 0.750 0.944 | 0.55 | Cl7 | 2.16 |
| V6 | 0.83 | 0.250 0.300 0.500 | 0.54 | Cl15 | 2.18 |
| V9 | 0.83 | 0.429 0.775 0.122 | 0.53 | Cl31 | 2.19 |
| V7 | 0.83 | 0.875 0.725 0.678 | 0.54 | Cl5 | 2.17 |
| V8 | 0.83 | 0.054 0.275 0.367 | 0.52 | Cl15 | 2.21 |
| V4 | 0.83 | 0.464 0.275 0.656 | 0.50 | Cl18 | 2.18 |
| V11 | 0.83 | 0.589 0.750 0.333 | 0.53 | Cl20 | 2.14 |
| V2 | 0.82 | 0.571 0.225 0.878 | 0.50 | Cl10 | 2.19 |

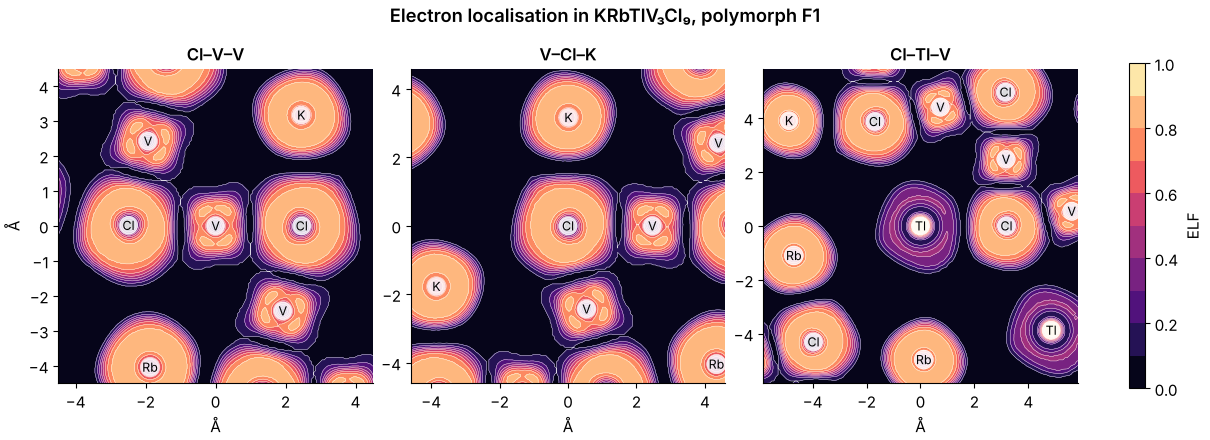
Ordering F1-355 (P1). The electron localisation function of the valence electrons in planes through Cl–V–V, V–Cl–K and Cl–Tl–V. Atoms within 0.35 Å of a plane are labelled, and values inside their cores mean nothing. Any specks or ragged edges where the density is low are numerical noise.

VASP averages an electron's electrostatic energy in the smooth density over a small sphere round each nucleus. Between atoms of one element, a lower energy tends to bind the core electrons more tightly. It isn't a core level, which also feels exchange and correlation, and the true shape of the atom's own shells inside its sphere. So calculated core levels can split by more or less. These are VASP's values in eV, with the atoms in order of atomic number.

```
 average (electrostatic) potential at core
       1-150.6017       2-150.5665       3-150.5807       4-150.6084       5-150.6025
       6-150.6027       7-150.5860       8-150.5790       9-150.6188      10-150.5953
      11-150.6510      12-150.5940      13-150.5772      14-150.5945      15-150.5862
      16-150.6235      17-150.5439      18-150.5649      19-150.6020      20-150.6012
      21-150.5553      22-150.5924      23-150.6051      24-150.5657      25-150.5833
      26-150.5743      27-150.5900      28-150.5351      29-150.5893      30-150.5823
      31-150.5729      32-150.5584      33-150.6214      34-150.5828      35-150.5467
      36-150.5806      37 -83.1777      38 -83.2618      39 -83.1678      40 -83.1813
      41-101.2291      42-101.2201      43-101.2127      44-101.2136      45-101.2270
      46-101.2115      47-101.2395      48-101.2086      49-101.1968      50-101.2131
      51-101.1873      52-101.2547      53 -57.6741      54 -57.7300      55 -57.7013
      56 -57.6342      57 -55.6984      58 -55.6960      59 -55.7505      60 -55.7691
```

| Site | Energy at the core (eV) | Below the element's mean (eV) | Madelung potential of the Bader charges (V) | Of the nominal charges (V) |
| --- | --- | --- | --- | --- |
| Rb1 | -57.674 | -0.01 | -6.82 | -8.11 |
| Rb2 | -57.730 | +0.05 | -6.76 | -8.09 |
| K1 | -83.178 | -0.02 | -7.06 | -8.42 |
| Rb3 | -57.701 | +0.02 | -6.80 | -8.13 |
| K2 | -83.262 | +0.06 | -6.99 | -8.33 |
| K3 | -83.168 | -0.03 | -7.07 | -8.44 |
| K4 | -83.181 | -0.02 | -7.03 | -8.41 |
| Rb4 | -57.634 | -0.05 | -6.88 | -8.22 |
| Tl1 | -55.698 | -0.03 | -6.54 | -8.25 |
| Tl2 | -55.696 | -0.03 | -6.55 | -8.29 |
| Tl3 | -55.751 | +0.02 | -6.54 | -8.20 |
| Tl4 | -55.769 | +0.04 | -6.52 | -8.20 |
| V1 | -101.229 | +0.01 | -11.33 | -15.61 |
| V2 | -101.220 | 0.00 | -11.34 | -15.59 |
| V3 | -101.213 | -0.01 | -11.36 | -15.62 |
| V4 | -101.214 | 0.00 | -11.28 | -15.58 |
| V5 | -101.227 | +0.01 | -11.34 | -15.63 |
| V6 | -101.212 | -0.01 | -11.32 | -15.58 |
| V7 | -101.240 | +0.02 | -11.32 | -15.61 |
| V8 | -101.209 | -0.01 | -11.33 | -15.61 |
| V9 | -101.197 | -0.02 | -11.31 | -15.61 |
| V10 | -101.213 | 0.00 | -11.32 | -15.59 |
| V11 | -101.187 | -0.03 | -11.38 | -15.67 |
| V12 | -101.255 | +0.04 | -11.33 | -15.56 |
| Cl1 | -150.602 | +0.02 | +7.12 | +9.61 |
| Cl2 | -150.566 | -0.02 | +7.19 | +9.66 |
| Cl3 | -150.581 | -0.01 | +7.04 | +9.62 |
| Cl4 | -150.608 | +0.02 | +6.97 | +9.60 |
| Cl5 | -150.602 | +0.02 | +7.01 | +9.62 |
| Cl6 | -150.603 | +0.02 | +7.03 | +9.69 |
| Cl7 | -150.586 | 0.00 | +7.13 | +9.67 |
| Cl8 | -150.579 | -0.01 | +7.21 | +9.57 |
| Cl9 | -150.619 | +0.03 | +7.01 | +9.64 |
| Cl10 | -150.595 | +0.01 | +7.12 | +9.68 |
| Cl11 | -150.651 | +0.06 | +6.91 | +9.64 |
| Cl12 | -150.594 | +0.01 | +7.09 | +9.60 |
| Cl13 | -150.577 | -0.01 | +7.03 | +9.51 |
| Cl14 | -150.595 | +0.01 | +7.11 | +9.57 |
| Cl15 | -150.586 | 0.00 | +7.08 | +9.59 |
| Cl16 | -150.624 | +0.04 | +7.15 | +9.64 |
| Cl17 | -150.544 | -0.04 | +7.11 | +9.52 |
| Cl18 | -150.565 | -0.02 | +7.06 | +9.56 |
| Cl19 | -150.602 | +0.02 | +7.08 | +9.60 |
| Cl20 | -150.601 | +0.01 | +6.94 | +9.52 |
| Cl21 | -150.555 | -0.03 | +7.17 | +9.61 |
| Cl22 | -150.592 | +0.01 | +7.15 | +9.69 |
| Cl23 | -150.605 | +0.02 | +7.14 | +9.67 |
| Cl24 | -150.566 | -0.02 | +7.06 | +9.59 |
| Cl25 | -150.583 | 0.00 | +7.08 | +9.59 |
| Cl26 | -150.574 | -0.01 | +7.04 | +9.54 |
| Cl27 | -150.590 | 0.00 | +7.06 | +9.62 |
| Cl28 | -150.535 | -0.05 | +7.14 | +9.48 |
| Cl29 | -150.589 | 0.00 | +7.04 | +9.61 |
| Cl30 | -150.582 | 0.00 | +7.09 | +9.59 |
| Cl31 | -150.573 | -0.01 | +7.08 | +9.64 |
| Cl32 | -150.558 | -0.03 | +7.20 | +9.67 |
| Cl33 | -150.621 | +0.03 | +7.01 | +9.64 |
| Cl34 | -150.583 | 0.00 | +7.05 | +9.59 |
| Cl35 | -150.547 | -0.04 | +7.15 | +9.57 |
| Cl36 | -150.581 | -0.01 | +7.07 | +9.65 |

The Madelung potentials are Ewald sums over point charges at the other nuclei. A higher one binds electrons more tightly, but it leaves out the atom's own charge and the shapes of its neighbours, so it need not follow small shifts. Their energy, E = ½ Σ qV, is -3.77 eV per atom with the Bader charges and -6.83 with the nominal ones.

### Means over the orderings

The weights are scaled to add to one: 0.468, 0.309 and 0.223. The spread is the weighted standard deviation.

| Element | Bader charge (e) | Spread between orderings (e) | Volume (Å³) |
| --- | --- | --- | --- |
| Rb | +0.880 | 0.000 | 27.24 |
| K | +0.889 | 0.001 | 22.21 |
| Tl | +0.801 | 0.000 | 30.86 |
| V | +1.404 | 0.000 | 11.12 |
| Cl | -0.754 | 0.000 | 28.92 |

| Pair | Distance (Å) | Least density (e/Å³) | Orderings that have it |
| --- | --- | --- | --- |
| V–Cl | 2.481 | 0.288 | F1-1996 (P1), F1-975 (P1) and F1-355 (P1) |
| V–V | 3.101 | 0.126 | F1-1996 (P1), F1-975 (P1) and F1-355 (P1) |
| Tl–Cl | 3.391 | 0.080 | F1-1996 (P1), F1-975 (P1) and F1-355 (P1) |
| Rb–Cl | 3.419 | 0.059 | F1-1996 (P1), F1-975 (P1) and F1-355 (P1) |
| K–Cl | 3.373 | 0.048 | F1-1996 (P1), F1-975 (P1) and F1-355 (P1) |
| Tl–V | 4.074 | 0.038 | F1-1996 (P1), F1-975 (P1) and F1-355 (P1) |
| Rb–V | 4.108 | 0.029 | F1-1996 (P1), F1-975 (P1) and F1-355 (P1) |
| K–V | 4.067 | 0.026 | F1-1996 (P1), F1-975 (P1) and F1-355 (P1) |

## Elastic constants of KRbTlV3Cl9, polymorph F1

The elastic tensor says how hard the crystal is to deform in each way, and so whether it is mechanically stable, how stiff a polycrystal or a film of it would be, and how fast sound travels in it. It is found here by straining the cell a little, relaxing the atoms and reading the stress.

The runs' final points are from VASP's build patched-r10.

This polymorph has several orderings, and the values are for one of them: F1-1996, 60 atoms in P1, standing for 44% of the weight at 300 K.

### The set-up

The calculations are in VASP, with the projector augmented-wave method, plane waves up to 600 eV and r²SCAN+rVV10 with a Hubbard U of 1 eV on V's d shell (fitted to HSE06's moment in polymorph F2). The cell has 60 atoms, and its k-mesh is 2×2×2, centred on Γ. There is no spin–orbit coupling. Every distorted cell keeps that mesh and the same Fourier grids, of which the finer is 144×192×216, so that the errors of the grids cancel between cells. VASP calculates one fixed geometry at a time, which is called a point, and a quasi-Newton optimiser outside it moves the atoms between points, with a first guess at the curvatures that it corrects as it goes. The U comes from a separate calculation on this compound, and is held fixed as the cell is strained. No error bar here covers its uncertainty. The spins are parallel, since no other order had been established for this structure in a cell of this size. The cell's moment is 36.00 μB, and the moments within the atoms' spheres are 2.48, 2.49, 2.49, 2.49, 2.48, 2.48, 2.48, 2.48, 2.49, 2.48, 2.48, 2.49 μB on V.

The U and these settings move the minimum a little, so the cell was relaxed again, from where an earlier relaxation had ended, and then the atoms alone. The points' volumes were 1495.98, 1526.10, 1508.78, 1508.78, 1508.78, 1508.78, 1508.78, 1508.78, 1508.78, 1508.78, 1508.78, 1508.78, 1508.78 and 1508.78 Å³. The second is a deliberate change, which tests the stress against the energy. A soft crystal's stress depends strongly on where its atoms sit, so the limit on forces is 3 meV/Å, or 6 after eight points. VASP's input for the last of these points was:

```
ENCUT = 600
PREC = Normal
LASPH = True
GGA_COMPAT = False
LMAXMIX = 6
LREAL = False
ISIF = 2
ALGO = Normal
EDIFF = 3e-06
NELM = 100
NELMIN = 14
NBANDS = 339
ISMEAR = 0
SIGMA = 0.03
NGXF = 144
NGYF = 192
NGZF = 216
NGX = 60
NGY = 90
NGZ = 90
AMIX = 0.2
AMIX_MAG = 0.6
BMIX_MAG = 0.3
AMIN = 0.03
ISPIN = 2
MAGMOM = 0.0 0.0 0.0 0.0 0.0 0.0 0.0 0.0 0.0 0.0 0.0 0.0 0.0 0.0 0.0 0.0 0.0 0.0 0.0 0.0 0.0 0.0 0.0 0.0 0.0 0.0 0.0 0.0 0.0 0.0 0.0 0.0 0.0 0.0 0.0 0.0 0.0 0.0 0.0 0.0 2.385 2.385 2.385 2.385 2.384 2.382 2.382 2.384 2.389 2.384 2.384 2.386 0.0 0.0 0.0 0.0 0.0 0.0 0.0 0.0
LDAU = True
LDAUTYPE = 2
LDAUL = -1 -1 2 -1 -1
LDAUU = 0 0 1 0 0
LDAUJ = 0 0 0 0 0
METAGGA = R2SCAN
LUSE_VDW = True
IVDW_NL = 2
BPARAM = 11.95
CPARAM = 0.0093
```

The run was last resumed at point 12, which starts the electrons afresh. There they settled only in a direct minimisation of the energy, which isn't listed, and were then checked in these cycles, whose columns are the step, the energy in eV, its change, the change of the band energy, the number of evaluations, and the residuals of the orbitals and of the density:

```
DAV:   1    -0.808140116542E+03   -0.80814E+03   -0.60476E-06 10125   0.232E-02    0.605E-02
DAV:   2    -0.808140114863E+03    0.16786E-05   -0.24350E-06  8625   0.171E-02    0.480E-02
DAV:   3    -0.808140111419E+03    0.34441E-05   -0.59796E-06  9855   0.186E-02    0.272E-02
DAV:   4    -0.808140111886E+03   -0.46683E-06   -0.14427E-06  8190   0.120E-02    0.203E-02
DAV:   5    -0.808140112796E+03   -0.90995E-06   -0.15537E-06  7950   0.909E-03    0.880E-03
DAV:   6    -0.808140112690E+03    0.10582E-06   -0.97755E-07  7680   0.109E-02    0.281E-03
DAV:   7    -0.808140112770E+03   -0.79410E-07   -0.87475E-07  7635   0.632E-03    0.300E-03
DAV:   8    -0.808140112883E+03   -0.11358E-06   -0.67805E-07  7590   0.886E-03    0.328E-03
DAV:   9    -0.808140112922E+03   -0.38526E-07   -0.59018E-07  7455   0.546E-03    0.130E-03
DAV:  10    -0.808140112927E+03   -0.50568E-08   -0.49761E-07  7320   0.741E-03    0.123E-03
DAV:  11    -0.808140112953E+03   -0.26106E-07   -0.40101E-07  7320   0.472E-03    0.119E-03
DAV:  12    -0.808140112987E+03   -0.33513E-07   -0.34523E-07  7320   0.600E-03    0.129E-03
DAV:  13    -0.808140113035E+03   -0.48691E-07   -0.32623E-07  7320   0.399E-03    0.917E-04
DAV:  14    -0.808140113062E+03   -0.26943E-07   -0.27307E-07  7320   0.544E-03
```

For each point the next listing has VASP's last cycle, its energy in eV and its stress, and then the largest force. The stress is in kbar, in the order xx, yy, zz, xy, yz, zx, and is positive in compression. Below, stresses are multiplied by −0.1, to be in GPa and positive in tension, and are put in the order xx, yy, zz, yz, xz, xy.

```
point 1
DAV:  30    -0.808113549665E+03    0.11071E-05   -0.16108E-05 11625   0.191E-02
   1 F= -.80811355E+03 E0= -.80811355E+03  d E =-.310842E-37  mag=    35.9983
  in kB       1.57961     1.30719     1.62293     0.17126     0.16311     0.37607
  largest force 100.3 meV/Å
point 2
DAV:  20    -0.808107705628E+03   -0.23078E-05   -0.23750E-05 12360   0.233E-02
   1 F= -.80810771E+03 E0= -.80810771E+03  d E =-.428792E-23  mag=    36.0000
  in kB      -2.76897    -3.01435    -2.74482     0.14818     0.15100     0.30425
  largest force 100.5 meV/Å
point 3
DAV:  23    -0.808139953351E+03   -0.10458E-05   -0.11523E-05  8445   0.162E-02
   1 F= -.80813995E+03 E0= -.80813995E+03  d E =-.256763E-27  mag=    36.0000
  in kB      -2.47746    -2.47669    -2.47137    -0.00929    -0.00945    -0.00615
  largest force 10.0 meV/Å
point 4
DAV:  14    -0.808139946290E+03   -0.15891E-07   -0.28895E-07  7320   0.515E-03
   1 F= -.80813995E+03 E0= -.80813995E+03  d E =-.189138E-30  mag=    36.0000
  in kB      -2.87760    -2.91538    -2.86969    -0.00367     0.00738     0.01159
  largest force 10.3 meV/Å
point 5
DAV:  14    -0.808140117947E+03   -0.30101E-07   -0.34978E-07  6690   0.496E-03
   1 F= -.80814012E+03 E0= -.80814012E+03  d E =-.181362E-25  mag=    36.0000
  in kB      -2.66567    -2.75535    -2.66613     0.00879     0.02130     0.05863
  largest force 3.7 meV/Å
point 6
DAV:  14    -0.808140065926E+03   -0.51856E-07   -0.27138E-07  6240   0.428E-03
   1 F= -.80814007E+03 E0= -.80814007E+03  d E =-.500972E-24  mag=    36.0000
  in kB      -2.58898    -2.73114    -2.58856     0.01383     0.04242     0.09448
  largest force 3.4 meV/Å
point 7
DAV:   7    -0.808140113382E+03   -0.58673E-07   -0.24649E-06  9120   0.142E-02
   1 F= -.80814011E+03 E0= -.80814011E+03  d E =-.106035E-23  mag=    36.0000
  in kB      -2.65183    -2.76326    -2.65367     0.00770     0.03066     0.07154
  largest force 2.6 meV/Å
point 8
DAV:  14    -0.808140028281E+03   -0.24513E-07   -0.24947E-07  6240   0.382E-03
   1 F= -.80814003E+03 E0= -.80814003E+03  d E =-.717465E-23  mag=    36.0000
  in kB      -2.75243    -2.83257    -2.76715     0.00612     0.01796     0.04286
  largest force 5.4 meV/Å
point 9
DAV:  14    -0.808140115168E+03    0.32488E-06   -0.12950E-06  6825   0.106E-02
   1 F= -.80814012E+03 E0= -.80814012E+03  d E =-.157938E-22  mag=    36.0000
  in kB      -2.66800    -2.78211    -2.67138     0.00994     0.03234     0.07119
  largest force 3.7 meV/Å
point 10
DAV:  14    -0.808140097370E+03   -0.36816E-07   -0.54307E-07  6555   0.665E-03
   1 F= -.80814010E+03 E0= -.80814010E+03  d E =-.364827E-22  mag=    36.0000
  in kB      -2.64570    -2.73545    -2.64526     0.00330     0.02145     0.06107
  largest force 6.7 meV/Å
point 11
DAV:  14    -0.808140118828E+03   -0.64552E-07   -0.66568E-07  6240   0.735E-03
   1 F= -.80814012E+03 E0= -.80814012E+03  d E =-.453901E-22  mag=    36.0000
  in kB      -2.65931    -2.75777    -2.65651     0.00548     0.02745     0.06467
  largest force 3.4 meV/Å
point 12
DAV:  14    -0.808140113062E+03   -0.26943E-07   -0.27307E-07  7320   0.544E-03
   1 F= -.80814011E+03 E0= -.80814011E+03  d E =-.408926E-31  mag=    36.0000
  in kB      -2.64605    -2.76121    -2.64718     0.00870     0.03223     0.07508
  largest force 2.4 meV/Å
point 13
DAV:  14    -0.808140119431E+03    0.28319E-06   -0.92021E-07  6960   0.848E-03
   1 F= -.80814012E+03 E0= -.80814012E+03  d E =-.688652E-28  mag=    36.0000
  in kB      -2.68735    -2.76442    -2.68652     0.00484     0.01809     0.05243
  largest force 3.3 meV/Å
point 14
DAV:  14    -0.808140120205E+03   -0.17215E-07   -0.12832E-07  6375   0.288E-03
   1 F= -.80814012E+03 E0= -.80814012E+03  d E =-.174203E-25  mag=    36.0000
  in kB      -2.69251    -2.76627    -2.69090     0.00421     0.01774     0.05071
  largest force 1.4 meV/Å
```

The last point's cell, and its atoms' positions in Å and forces in eV/Å, follow. The atoms are in the order 36 Cl, 4 K, 12 V, 4 Rb and 4 Tl.

```
  volume of cell :     1508.78
      direct lattice vectors                 reciprocal lattice vectors
     9.295843300  0.002147300  0.007625300     0.107593476 -0.035949492 -0.012445532
     4.208348300 12.589191900  0.017337000     0.000007579  0.079474227 -0.031619500
     3.207370000  5.132804600 12.901848200    -0.000063600 -0.000085547  0.077558120

 POSITION                                       TOTAL-FORCE (eV/Angst)
 -----------------------------------------------------------------------------------
      8.52701     12.67080     10.81204         0.000177     -0.000121     -0.000231
     13.25654     14.50797     10.04095         0.000076     -0.000164     -0.000041
      7.21286      8.49417     10.71680        -0.000397     -0.000399     -0.000372
      6.04433     13.51818     12.90179        -0.000208     -0.000607      0.000066
      5.17984     11.37689     10.05808         0.000013     -0.000482      0.000095
     10.55907      9.83263     11.48558        -0.000293     -0.000551     -0.000399
      7.29753     15.82259     10.79473        -0.000390      0.000058      0.000234
      6.45579     13.69526      7.93079        -0.000228     -0.000049      0.000577
     11.77819      6.68324     11.50854         0.000111      0.000243     -0.000292
      8.47683      5.35505     10.78473         0.000068     -0.000041     -0.000566
      6.08165      2.39739      0.69123         0.000116     -0.000334      0.000148
      9.69329      7.63737      8.61936         0.000065      0.000115     -0.000052
     13.70543     11.02959      6.50251         0.000406     -0.000142      0.000298
      9.10744     12.80890      5.68168         0.000383     -0.000197      0.000158
      3.02209      6.72194      6.41958         0.000217      0.000194      0.000498
     11.18132     11.82887      8.57878         0.000343     -0.000214     -0.000174
     10.38169      9.68009      5.75208         0.000393     -0.000104      0.000713
      6.34124      8.06243      7.18206        -0.000277     -0.000643      0.000170
     12.44017     14.13894      6.46664         0.000176      0.000505      0.000748
     11.60936     11.97846      3.60734         0.000299      0.000463      0.000469
      7.61093      4.93254      7.24451        -0.000227      0.000982      0.000449
      4.28718      3.59955      6.46559         0.000160      0.000306     -0.000370
      5.11178      5.77354      9.30485         0.000655      0.000312     -0.000614
      5.54419      5.88959      4.34627         0.000063     -0.000125      0.000183
      9.53734      9.26253      2.19565         0.000457     -0.000359     -0.000219
      4.94452     11.05238      1.41354        -0.000090      0.000302      0.000437
      8.18720      5.05828      2.12132        -0.000379     -0.000340     -0.000322
      7.04045     10.12224      4.30037         0.000243     -0.000146      0.001337
      6.18625      7.90179      1.44242         0.000131     -0.000405      0.000119
     11.53633      6.34682      2.87032        -0.000017     -0.000132     -0.000144
      8.28900     12.37506      2.14857        -0.000137      0.000933      0.000105
     10.65149     15.31731     12.22924         0.000325      0.000533     -0.000209
      3.45968      3.21522      2.89223         0.000148     -0.000365     -0.000422
      9.42192      1.91504      2.16484         0.000089     -0.000272     -0.000173
     10.26700      4.03260      5.00029        -0.000105     -0.000058      0.000299
     10.67255      4.24523      0.03512        -0.000055     -0.000196     -0.000465
      4.45406      5.37546      0.40091        -0.000192      0.000001      0.000173
      6.04720     13.38339      4.66686         0.000033      0.000053     -0.000211
     11.17619     11.66715      0.37090        -0.000377      0.000552      0.000293
     12.27741     12.35960     12.53163         0.000044     -0.000038      0.000201
      6.25393     13.60126     10.42298         0.000345      0.000416     -0.000491
      9.50012      7.59651     11.10472        -0.000015      0.000455     -0.000980
      8.35245     14.42514     12.57088         0.000486      0.000143      0.000257
      7.39956      6.70354      8.97838        -0.000567     -0.000213     -0.000723
     11.40771     11.91872      6.10085        -0.000280     -0.000444      0.000360
      5.31358      5.82585      6.82421         0.000194      0.001070     -0.000095
     13.46839     12.76845      8.27463         0.000015     -0.000190     -0.000011
      3.25288      4.96137      4.65713        -0.000077      0.000287      0.000380
      7.24080     10.14560      1.81423         0.000537      0.000003     -0.000284
     10.46398      4.13579      2.51077        -0.000063      0.000277      0.000033
      9.33444     11.03445      3.95082        -0.000069     -0.000232      0.000742
      8.37791      3.30411      0.36276        -0.000252      0.000259     -0.000326
      5.59131      6.12082     12.57381         0.000120      0.000834      0.000150
      8.04461     10.67663      8.15300        -0.000297     -0.000480     -0.000499
      3.92492      8.94014      3.89743        -0.000030     -0.000125      0.000288
      8.67954      7.06169      4.77531        -0.000328     -0.000043     -0.000088
     10.18178     15.05693      8.97324        -0.000523     -0.000703     -0.000647
     10.70794      4.38280      8.28713        -0.000376      0.000681      0.000622
     12.77827      8.80579      9.01040        -0.000261     -0.000635     -0.000330
      6.54741      2.68346      3.95835        -0.000376     -0.000428     -0.000851
 -----------------------------------------------------------------------------------
    total drift:                               -0.002283      0.003020     -0.000093
```

This is the unstrained structure of polymorph F1. Reduced by its symmetry, with the conventional cell in Å and degrees and one atom of each site, it is:

```
P1; a 9.296, b 13.274, c 14.251, α 65.5, β 76.9, γ 71.5
Rb 0.225 0.089 0.974
K 0.281 0.415 0.030
Rb 0.380 0.591 0.631
K 0.111 0.916 0.360
Rb 0.052 0.587 0.301
K 0.778 0.916 0.027
Rb 0.621 0.410 0.369
K 0.721 0.586 0.970
Tl 0.443 0.913 0.694
Tl 0.891 0.086 0.642
Tl 0.946 0.415 0.697
Tl 0.559 0.088 0.306
V 0.054 0.751 0.807
V 0.611 0.253 0.860
V 0.224 0.749 0.973
V 0.443 0.249 0.695
V 0.723 0.754 0.471
V 0.277 0.247 0.528
V 0.887 0.753 0.640
V 0.114 0.247 0.361
V 0.392 0.749 0.139
V 0.946 0.249 0.194
V 0.558 0.752 0.305
V 0.778 0.251 0.027
Cl 0.327 0.665 0.837
Cl 0.780 0.836 0.777
Cl 0.337 0.336 0.830
Cl 0.004 0.666 0.999
Cl 0.023 0.586 0.779
Cl 0.640 0.418 0.889
Cl 0.082 0.916 0.835
Cl 0.104 0.838 0.614
Cl 0.884 0.167 0.891
Cl 0.585 0.085 0.835
Cl 0.560 0.169 0.053
Cl 0.661 0.335 0.667
Cl 0.997 0.671 0.503
Cl 0.449 0.838 0.439
Cl 0.004 0.331 0.497
Cl 0.671 0.669 0.664
Cl 0.697 0.588 0.445
Cl 0.303 0.414 0.556
Cl 0.750 0.919 0.500
Cl 0.774 0.838 0.278
Cl 0.551 0.163 0.561
Cl 0.251 0.082 0.501
Cl 0.227 0.165 0.721
Cl 0.331 0.331 0.336
Cl 0.666 0.667 0.169
Cl 0.117 0.834 0.108
Cl 0.673 0.335 0.164
Cl 0.340 0.669 0.332
Cl 0.364 0.582 0.111
Cl 0.977 0.414 0.221
Cl 0.420 0.916 0.165
Cl 0.443 0.831 0.946
Cl 0.221 0.164 0.224
Cl 0.918 0.084 0.167
Cl 0.897 0.162 0.387
Cl 0.995 0.336 0.002
K has 9 Cl at 3.21–3.52 Å; Rb has 9 Cl at 3.22–3.52 Å; Tl has 9 Cl at 3.21–3.50 Å; V has 6 Cl at 2.48–2.51 Å.
```

Tensors and directions refer to the frame that has x along a and y in the plane of a and b. In it the conventional cell's vectors, in Å, are:

```
a = 9.2958 0.0021 0.0076
b = 4.2083 12.5892 0.0173
c = 3.2074 5.1328 12.9018
```

### The strained cells

Hooke's law in Voigt's notation is σ = C ε, where the indices 1 to 6 stand for xx, yy, zz, yz, xz and xy, and a shear is the engineering strain, twice the tensor's entry. The symmetry of this cell leaves 21 independent constants. Each strain gives six stresses, and 6 strains fix them all. Each is taken with both signs, and half the difference of the two stresses is used, which cancels the stress at rest and the term of second order. In each run the first point has the atoms carried along by the strain, and the later ones relax them at a fixed cell. The last geometry is calculated again, from its own orbitals, since the stress settles later than the energy. The forces' change between such repeats is their noise, and can take them a little over the limit.

Strain 1 is ε₁ = 1%.

```
point 1
DAV:  31    -0.808106006400E+03   -0.22531E-05   -0.22844E-05 12480   0.196E-02
   1 F= -.80810601E+03 E0= -.80810601E+03  d E =-.970659E-44  mag=    35.9996
  in kB     -10.02245    -5.07369    -4.83410    -0.11756     0.11091    -0.24784
  largest force 95.4 meV/Å
point 2
DAV:  14    -0.808126125669E+03   -0.40913E-07   -0.79707E-07  7680   0.797E-03
   1 F= -.80812613E+03 E0= -.80812613E+03  d E =-.340198E-34  mag=    36.0000
  in kB      -4.87099    -4.38772    -5.13316    -0.08180    -0.35309    -0.08549
  largest force 21.5 meV/Å
point 3
DAV:  14    -0.808126979509E+03   -0.64785E-07   -0.62331E-07  6870   0.609E-03
   1 F= -.80812698E+03 E0= -.80812698E+03  d E =-.549392E-27  mag=    36.0000
  in kB      -5.75205    -4.41784    -4.95729    -0.07877    -0.26142    -0.11301
  largest force 2.4 meV/Å
point 4
DAV:  14    -0.808126898248E+03   -0.53944E-07   -0.30160E-07  6240   0.445E-03
   1 F= -.80812690E+03 E0= -.80812690E+03  d E =-.234468E-25  mag=    36.0000
  in kB      -5.90503    -4.40561    -4.98201    -0.09195    -0.27252    -0.15829
  largest force 2.9 meV/Å
point 5
DAV:  14    -0.808126949473E+03   -0.33360E-07   -0.51202E-07  6240   0.569E-03
   1 F= -.80812695E+03 E0= -.80812695E+03  d E =-.109721E-24  mag=    36.0000
  in kB      -5.81054    -4.41129    -4.99832    -0.09121    -0.27871    -0.14665
  largest force 3.2 meV/Å
point 6
DAV:  14    -0.808126917618E+03   -0.38628E-07   -0.60814E-07  6240   0.621E-03
   1 F= -.80812692E+03 E0= -.80812692E+03  d E =-.304892E-24  mag=    36.0000
  in kB      -5.74367    -4.40312    -5.04793    -0.09711    -0.30254    -0.15784
  largest force 4.7 meV/Å
point 7
DAV:  14    -0.808126952472E+03   -0.32211E-07   -0.48550E-07  6240   0.684E-03
   1 F= -.80812695E+03 E0= -.80812695E+03  d E =-.391949E-24  mag=    36.0000
  in kB      -5.78739    -4.40451    -4.99835    -0.09011    -0.28070    -0.14571
  largest force 1.6 meV/Å
point 8
DAV:  14    -0.808126952727E+03   -0.57335E-08   -0.61542E-08  6240   0.237E-03
   1 F= -.80812695E+03 E0= -.80812695E+03  d E =-.512339E-24  mag=    36.0000
  in kB      -5.78771    -4.40453    -4.99763    -0.09001    -0.28045    -0.14536
  largest force 1.6 meV/Å
```

The last point's cell, positions and forces are:

```
  volume of cell :     1523.87
      direct lattice vectors                 reciprocal lattice vectors
     9.388801700  0.002147300  0.007625300     0.106528195 -0.035949492 -0.012445532
     4.250431800 12.589191900  0.017337000     0.000007504  0.079474227 -0.031619500
     3.239443700  5.132804600 12.901848200    -0.000062971 -0.000085547  0.077558120

 POSITION                                       TOTAL-FORCE (eV/Angst)
 -----------------------------------------------------------------------------------
      8.58962     12.66791     10.79689        -0.000217     -0.000007     -0.000315
     13.39914     14.50117     10.03941        -0.000036      0.000418      0.000041
      7.31068      8.49689     10.73385         0.001047      0.000120      0.000819
      6.11516     13.52034     12.89669         0.000077      0.000094      0.000406
      5.23067     11.37187     10.04429        -0.000238     -0.000148     -0.000640
     10.67141      9.83380     11.49449         0.000069      0.000175      0.000449
      7.36625     15.81587     10.78053        -0.000035     -0.000098     -0.000102
      6.49573     13.68643      7.91545        -0.000474     -0.000132     -0.000138
     11.88809      6.68662     11.51143         0.000012     -0.000450      0.000302
      8.56630      5.36016     10.79581        -0.000006      0.000173      0.000388
      6.16721      2.40504      0.70476         0.000469     -0.000356      0.000629
      9.78067      7.63421      8.62343        -0.000319      0.000333      0.000675
     13.81790     11.02469      6.48707        -0.000574      0.000338     -0.000215
      9.20993     12.80468      5.67923        -0.000143      0.000031     -0.000297
      3.07760      6.72580      6.43896         0.000278     -0.000060      0.000258
     11.30378     11.82736      8.57345        -0.000001     -0.000269     -0.000352
     10.48167      9.67636      5.73837        -0.000124     -0.000019     -0.000532
      6.41038      8.06429      7.19546         0.000037      0.000156      0.000453
     12.55907     14.13278      6.45693        -0.000466      0.000085      0.000050
     11.70051     11.97043      3.59209        -0.000208     -0.000039     -0.000597
      7.67741      4.93504      7.24855        -0.000189      0.000104      0.000500
      4.33350      3.60489      6.47782         0.000064     -0.000200     -0.000168
      5.18838      5.77937      9.31914         0.000432      0.000020      0.000313
      5.58912      5.88850      4.35259        -0.000401      0.000091     -0.000186
      9.60545      9.25808      2.17942        -0.000217     -0.000545     -0.001262
      5.00326     11.05042      1.40913         0.000381      0.000062      0.000076
      8.29120      5.06131      2.13632         0.000260      0.000294      0.000713
      7.11935     10.12494      4.29668         0.000185     -0.000151     -0.000170
      6.24041      7.90096      1.43159         0.000222      0.000088     -0.000018
     11.65276      6.35150      2.88596        -0.000067      0.000206     -0.000103
      8.36575     12.37050      2.13951         0.000191      0.000392     -0.000836
     10.73338     15.31092     12.21530        -0.000357     -0.000162     -0.000919
      3.48454      3.22281      2.89402        -0.000426     -0.000139     -0.000732
      9.52103      1.92225      2.17619         0.000158     -0.000042      0.000599
     10.39384      4.04036      5.01546         0.000460     -0.000018      0.000566
     10.76838      4.24624      0.04038        -0.000193     -0.000018     -0.000176
      4.48466      5.37840      0.40140        -0.000138     -0.000014      0.000615
      6.12375     13.38477      4.66476         0.000118      0.000104      0.000127
     11.30100     11.66536      0.36559         0.000394      0.000042     -0.000559
     12.41184     12.35887     12.52928        -0.000066      0.000195     -0.000536
      6.31170     13.59628     10.41246        -0.000279     -0.000057     -0.000361
      9.60256      7.59909     11.11366         0.000022      0.000591      0.001040
      8.43006     14.42322     12.55993        -0.000497     -0.000611     -0.000407
      7.48008      6.70611      8.98877         0.000324      0.000555      0.001063
     11.51656     11.91374      6.09069        -0.000734     -0.000166     -0.000968
      5.37307      5.82903      6.83512         0.000254      0.000216      0.000872
     13.59767     12.76307      8.26474        -0.000579     -0.000082     -0.000496
      3.29075      4.96604      4.66884         0.000231      0.000276      0.000388
      7.30539     10.14323      1.80524         0.000125     -0.000623     -0.001397
     10.57346      4.14129      2.52098         0.000019      0.000225      0.000755
      9.42102     11.03068      3.94075         0.000281     -0.000491     -0.001187
      8.46772      3.30775      0.37222         0.000078      0.000282      0.000832
      5.63648      6.12673     12.57763        -0.000343     -0.000200     -0.000344
      8.13825     10.67578      8.15008        -0.000047      0.000512      0.000220
      3.97478      8.94084      3.89402         0.000800     -0.000648      0.001212
      8.75265      7.06110      4.77910         0.000121      0.000094     -0.000409
     10.30150     15.05803      8.96807        -0.000104      0.000053      0.000212
     10.80085      4.38295      8.29043        -0.000008     -0.000457      0.000088
     12.89166      8.80678      9.01143         0.000276     -0.000030     -0.000189
      6.59768      2.68122      3.95990         0.000101     -0.000092     -0.000049
 -----------------------------------------------------------------------------------
    total drift:                               -0.002523      0.001944      0.002166
```

Strain 1 reversed is ε₁ = −1%.

```
point 1
DAV:  34    -0.808101970384E+03   -0.28086E-05   -0.23922E-05 12945   0.204E-02
   1 F= -.80810197E+03 E0= -.80810197E+03  d E =-.565698E-34  mag=    35.9994
  in kB       5.34990    -0.26998    -0.41296     0.13462    -0.09851     0.36462
  largest force 105.0 meV/Å
point 2
DAV:  14    -0.808124060662E+03    0.25400E-07   -0.27350E-07  6960   0.483E-03
   1 F= -.80812406E+03 E0= -.80812406E+03  d E =-.201789E-28  mag=    36.0000
  in kB       0.01218    -0.93209    -0.04976     0.05308     0.38688     0.08074
  largest force 11.2 meV/Å
point 3
DAV:  14    -0.808124350984E+03   -0.91051E-07   -0.72225E-07  6330   0.795E-03
   1 F= -.80812435E+03 E0= -.80812435E+03  d E =-.327790E-26  mag=    36.0000
  in kB       0.49466    -0.94875    -0.20172     0.06417     0.31399     0.13659
  largest force 2.6 meV/Å
point 4
DAV:  14    -0.808124218997E+03   -0.16829E-07   -0.70357E-07  6285   0.715E-03
   1 F= -.80812422E+03 E0= -.80812422E+03  d E =-.543731E-25  mag=    36.0000
  in kB       0.68533    -0.96390    -0.18024     0.07458     0.31808     0.18654
  largest force 3.7 meV/Å
point 5
DAV:  14    -0.808124104705E+03   -0.67506E-07   -0.72769E-07  6555   0.650E-03
   1 F= -.80812410E+03 E0= -.80812410E+03  d E =-.208114E-24  mag=    36.0000
  in kB       0.68493    -0.97069    -0.11964     0.08259     0.34464     0.20570
  largest force 5.9 meV/Å
point 6
DAV:  14    -0.808124236092E+03   -0.16681E-06   -0.89315E-07  6240   0.831E-03
   1 F= -.80812424E+03 E0= -.80812424E+03  d E =-.963097E-24  mag=    36.0000
  in kB       0.56528    -0.96009    -0.11904     0.07671     0.34591     0.17613
  largest force 4.8 meV/Å
point 7
DAV:  14    -0.808124193325E+03   -0.23207E-06   -0.19952E-06  6330   0.786E-03
   1 F= -.80812419E+03 E0= -.80812419E+03  d E =-.288245E-23  mag=    36.0000
  in kB       0.49890    -0.96915    -0.07934     0.08155     0.36804     0.18447
  largest force 7.8 meV/Å
point 8
DAV:  14    -0.808124220916E+03   -0.93045E-07   -0.88983E-07  6330   0.886E-03
   1 F= -.80812422E+03 E0= -.80812422E+03  d E =-.106559E-22  mag=    36.0000
  in kB       0.57873    -0.97121    -0.12849     0.07841     0.34467     0.18741
  largest force 3.1 meV/Å
point 9
DAV:  14    -0.808124261388E+03   -0.26928E-06   -0.27249E-06  6840   0.138E-02
   1 F= -.80812426E+03 E0= -.80812426E+03  d E =-.361944E-22  mag=    36.0000
  in kB       0.64649    -0.95797    -0.19633     0.06601     0.31508     0.16745
  largest force 8.7 meV/Å
point 10
DAV:  14    -0.808124271389E+03   -0.18779E-07   -0.99205E-08  6240   0.293E-03
   1 F= -.80812427E+03 E0= -.80812427E+03  d E =-.241206E-21  mag=    36.0000
  in kB       0.54696    -0.95610    -0.11976     0.07456     0.34846     0.17241
  largest force 2.2 meV/Å
point 11
DAV:  14    -0.808124271418E+03   -0.93132E-09   -0.30022E-08  6240   0.156E-03
   1 F= -.80812427E+03 E0= -.80812427E+03  d E =-.565227E-21  mag=    36.0000
  in kB       0.54574    -0.95721    -0.12082     0.07452     0.34855     0.17239
  largest force 2.2 meV/Å
```

The last point's cell, positions and forces are:

```
  volume of cell :     1493.69
      direct lattice vectors                 reciprocal lattice vectors
     9.202884900  0.002147300  0.007625300     0.108680279 -0.035949492 -0.012445532
     4.166264800 12.589191900  0.017337000     0.000007656  0.079474227 -0.031619500
     3.175296300  5.132804600 12.901848200    -0.000064243 -0.000085547  0.077558120

 POSITION                                       TOTAL-FORCE (eV/Angst)
 -----------------------------------------------------------------------------------
      8.46553     12.67512     10.82606         0.000437      0.000051      0.001234
     13.11396     14.51453     10.04351         0.000325     -0.000304      0.001362
      7.11442      8.49188     10.69828         0.000084     -0.000682     -0.000894
      5.97427     13.51360     12.90644         0.000077      0.000660      0.000795
      5.12943     11.38184     10.07209         0.000512     -0.000073      0.001354
     10.44682      9.83205     11.47532        -0.000059     -0.000754     -0.001069
      7.22720     15.82991     10.81035         0.000429      0.000151      0.000099
      6.41501     13.70582      7.94719         0.000491     -0.000317      0.000880
     11.66874      6.68142     11.50261        -0.000161     -0.000853     -0.000805
      8.38915      5.35068     10.77057        -0.000274     -0.000964     -0.000703
      5.99551      2.38959      0.67432        -0.000171     -0.000760     -0.000763
      9.60528      7.64358      8.61351        -0.000304     -0.001410     -0.001089
     13.59315     11.03554      6.51917         0.000093     -0.000947      0.001313
      9.00382     12.81191      5.68700         0.000946      0.000839      0.001840
      2.96651      6.71706      6.40066        -0.000272      0.000144     -0.000510
     11.05946     11.82934      8.58564         0.000505      0.000157      0.001754
     10.28200      9.68369      5.76822        -0.000195      0.000161      0.000904
      6.27155      8.06135      7.16806         0.000135     -0.000720     -0.000613
     12.31911     14.14585      6.47911         0.000897     -0.000028      0.000623
     11.51768     11.98720      3.62511         0.000336      0.000253      0.000878
      7.54573      4.93175      7.24011        -0.000714     -0.000826     -0.001535
      4.24308      3.59417      6.45307        -0.000672     -0.000007     -0.000976
      5.03574      5.76800      9.28939        -0.000024     -0.000548     -0.000608
      5.49951      5.89155      4.34031        -0.000271     -0.000143     -0.001320
      9.46942      9.26769      2.21401        -0.000095      0.000438      0.000796
      4.88473     11.05304      1.41869         0.000091      0.000693      0.000602
      8.08268      5.05337      2.10536        -0.000411      0.000127     -0.001028
      6.96173     10.11725      4.30587        -0.000115      0.001073      0.000845
      6.13263      7.90222      1.45246        -0.000114      0.000686      0.000831
     11.42050      6.34106      2.85461        -0.000451      0.000355     -0.000957
      8.21039     12.37977      2.16118         0.000207      0.001006      0.000925
     10.56957     15.32590     12.24523         0.000125      0.000766      0.000634
      3.43542      3.20770      2.89041        -0.000347      0.000351     -0.001330
      9.32406      1.90696      2.15027        -0.000390     -0.000025     -0.000175
     10.14135      4.02302      4.98412        -0.000222      0.000286     -0.000988
     10.57681      4.24484      0.02915        -0.000435     -0.000191     -0.001202
      4.42360      5.37320      0.39867        -0.000382      0.000640      0.000266
      5.96955     13.38120      4.66823         0.000332      0.000286     -0.000303
     11.04948     11.66741      0.37422         0.000300      0.000293      0.000218
     12.14306     12.35935     12.53377        -0.000215      0.000320     -0.000317
      6.19650     13.60633     10.43399         0.001343      0.000193     -0.000691
      9.39770      7.59522     11.09299        -0.000460      0.000291     -0.000837
      8.27528     14.42743     12.58185         0.001353     -0.000419      0.000260
      7.31900      6.70210      8.96641        -0.001066      0.001169     -0.000156
     11.29850     11.92359      6.11342         0.000862     -0.000806      0.000130
      5.25470      5.82321      6.81259        -0.001138      0.000612      0.000298
     13.33916     12.77401      8.28579         0.000974      0.000384      0.000337
      3.21579      4.95620      4.64558        -0.001170     -0.000517     -0.000160
      7.17573     10.14782      1.82523         0.000507     -0.000893      0.000045
     10.35493      4.12957      2.49938        -0.000899     -0.000447      0.000391
      9.24748     11.03796      3.96380         0.000743     -0.000031      0.000357
      8.28800      3.30032      0.35133        -0.000234      0.001302     -0.000637
      5.54755      6.11650     12.57041         0.000272     -0.001051     -0.000013
      7.94983     10.67738      8.15586        -0.000010     -0.000674     -0.000037
      3.87409      8.93836      3.90073        -0.000245     -0.000265     -0.000532
      8.60774      7.06161      4.77191        -0.000897      0.000578      0.000150
     10.06438     15.05465      8.97507        -0.000065      0.000099      0.000162
     10.61358      4.38469      8.28695         0.000074     -0.000102      0.000001
     12.66426      8.80424      9.01031         0.000076      0.000219     -0.000053
      6.49527      2.68256      3.95579        -0.000051      0.000172      0.000017
 -----------------------------------------------------------------------------------
    total drift:                               -0.000402      0.001960     -0.003727
```

Strain 2 is ε₂ = 1%.

```
point 1
DAV:  30    -0.808108003440E+03   -0.84640E-06   -0.24680E-05 12930   0.226E-02
   1 F= -.80810800E+03 E0= -.80810800E+03  d E =-.368022E-55  mag=    35.9985
  in kB      -5.10641    -9.54786    -5.09802    -0.36651    -0.31498    -0.20371
  largest force 111.8 meV/Å
point 2
DAV:  14    -0.808123005320E+03   -0.16161E-06   -0.38796E-07  6960   0.555E-03
   1 F= -.80812301E+03 E0= -.80812301E+03  d E =-.235546E-23  mag=    36.0000
  in kB      -4.30839    -5.77243    -4.12936     0.05640     0.07570    -0.12005
  largest force 20.6 meV/Å
point 3
DAV:  14    -0.808123441286E+03    0.57225E-07   -0.38612E-07  6465   0.514E-03
   1 F= -.80812344E+03 E0= -.80812344E+03  d E =-.602133E-21  mag=    36.0000
  in kB      -4.33389    -6.24439    -4.19442    -0.02480    -0.00666    -0.15037
  largest force 2.3 meV/Å
point 4
DAV:  14    -0.808123404789E+03   -0.29933E-07   -0.29835E-07  6240   0.472E-03
   1 F= -.80812340E+03 E0= -.80812340E+03  d E =-.758693E-20  mag=    36.0000
  in kB      -4.35916    -6.30933    -4.21420    -0.03487    -0.02097    -0.15905
  largest force 3.4 meV/Å
point 5
DAV:  14    -0.808123432186E+03   -0.44594E-07   -0.51140E-07  6240   0.646E-03
   1 F= -.80812343E+03 E0= -.80812343E+03  d E =-.241515E-19  mag=    36.0000
  in kB      -4.35183    -6.26237    -4.20603    -0.02264    -0.00759    -0.15480
  largest force 2.2 meV/Å
point 6
DAV:  14    -0.808123417717E+03   -0.17535E-07   -0.14413E-07  6240   0.310E-03
   1 F= -.80812342E+03 E0= -.80812342E+03  d E =-.198808E-18  mag=    36.0000
  in kB      -4.36152    -6.16361    -4.19674    -0.00479     0.00693    -0.16169
  largest force 3.7 meV/Å
point 7
DAV:  14    -0.808123445018E+03   -0.34124E-07   -0.59657E-07  6240   0.724E-03
   1 F= -.80812345E+03 E0= -.80812345E+03  d E =-.318262E-18  mag=    36.0000
  in kB      -4.35584    -6.23431    -4.20445    -0.02003    -0.00567    -0.15694
  largest force 3.1 meV/Å
point 8
DAV:  14    -0.808123422422E+03   -0.32873E-07   -0.53500E-07  6240   0.687E-03
   1 F= -.80812342E+03 E0= -.80812342E+03  d E =-.533930E-18  mag=    36.0000
  in kB      -4.37218    -6.27149    -4.22379    -0.02994    -0.01967    -0.17260
  largest force 5.0 meV/Å
point 9
DAV:  14    -0.808123433890E+03    0.16189E-07   -0.49538E-07  6240   0.666E-03
   1 F= -.80812343E+03 E0= -.80812343E+03  d E =-.962356E-18  mag=    36.0000
  in kB      -4.36498    -6.23758    -4.21285    -0.01812    -0.00467    -0.16348
  largest force 3.4 meV/Å
point 10
DAV:  14    -0.808123434177E+03   -0.96188E-08   -0.85211E-08  6240   0.276E-03
   1 F= -.80812343E+03 E0= -.80812343E+03  d E =-.151310E-17  mag=    36.0000
  in kB      -4.36460    -6.23705    -4.21241    -0.01786    -0.00442    -0.16336
  largest force 1.4 meV/Å
```

The last point's cell, positions and forces are:

```
  volume of cell :     1523.87
      direct lattice vectors                 reciprocal lattice vectors
     9.295843300  0.002168800  0.007625300     0.107593476 -0.035593557 -0.012445532
     4.208348300 12.715083800  0.017337000     0.000007579  0.078687353 -0.031619499
     3.207370000  5.184132600 12.901848200    -0.000063600 -0.000084700  0.077558120

 POSITION                                       TOTAL-FORCE (eV/Angst)
 -----------------------------------------------------------------------------------
      8.53448     12.81165     10.81767        -0.000196      0.000231     -0.000363
     13.25969     14.64693     10.04004         0.000084      0.000061      0.000040
      7.20679      8.56403     10.70807        -0.000264      0.000094      0.000802
      6.04977     13.66095     12.90579         0.000030     -0.000645     -0.000175
      5.18404     11.50871     10.06767         0.000131     -0.000054     -0.000072
     10.55254      9.91202     11.47559        -0.000049      0.000203      0.000892
      7.29875     15.96800     10.79369        -0.000245     -0.000332     -0.000128
      6.45951     13.82712      7.93404        -0.000093      0.000634     -0.000825
     11.77702      6.75877     11.50679        -0.000133      0.000059      0.000068
      8.47808      5.42063     10.78169        -0.000295     -0.000482      0.000048
      6.07724      2.42529      0.68718         0.000194      0.000218      0.000282
      9.69152      7.70531      8.61421        -0.000208      0.000228     -0.000289
     13.70923     11.14987      6.51231         0.000365      0.000275     -0.000399
      9.10897     12.92964      5.68404         0.000364      0.000387      0.000454
      3.01643      6.77531      6.41364         0.000138     -0.000566     -0.000027
     11.18364     11.95767      8.58466         0.000167      0.000122      0.000182
     10.38533      9.79392      5.76158        -0.000033     -0.000400     -0.000481
      6.33579      8.12586      7.17441        -0.000122     -0.000349     -0.000143
     12.44154     14.26684      6.46689         0.000061      0.000737     -0.000193
     11.61271     12.09470      3.61218         0.000295      0.000513     -0.000020
      7.60961      4.98952      7.24271        -0.000139     -0.000546     -0.000834
      4.28556      3.64797      6.46693         0.000042     -0.000061     -0.000145
      5.10981      5.83486      9.30206        -0.000103     -0.000295      0.000075
      5.54081      5.93754      4.34201         0.000658     -0.000164      0.000134
      9.54452      9.37035      2.20375         0.000183     -0.000237     -0.000339
      4.94676     11.15503      1.41405        -0.000219     -0.000188     -0.000246
      8.18077      5.09633      2.11313         0.000121     -0.000106      0.000414
      7.04357     10.23061      4.30439         0.000309     -0.000308     -0.000498
      6.19612      8.00013      1.44840         0.000091     -0.000630     -0.000550
     11.53278      6.39206      2.86184         0.000175      0.000013      0.000528
      8.29005     12.48764      2.15042        -0.000064      0.000421      0.000294
     10.65504     15.47175     12.23106        -0.000189     -0.000042      0.000350
      3.45581      3.25293      2.89447        -0.000085      0.000471      0.000351
      9.41815      1.94787      2.16554         0.000066      0.000406     -0.000035
     10.26130      4.07938      4.99804         0.000129     -0.000046     -0.000608
     10.66965      4.27564      0.03060        -0.000250      0.000378      0.000893
      4.45805      5.43688      0.39350         0.000115     -0.000299      0.000213
      6.04738     13.52452      4.66889         0.000342      0.000799     -0.000378
     11.17802     11.78781      0.36894         0.000113     -0.000484      0.000340
     12.27360     12.47706     12.53457        -0.000353     -0.000017      0.000248
      6.25812     13.73985     10.42617         0.000522      0.000269     -0.000132
      9.49675      7.66871     11.09986        -0.000361     -0.000488      0.000221
      8.35727     14.57312     12.57385        -0.000545     -0.000173      0.000127
      7.39740      6.76772      8.97288        -0.000819     -0.000686     -0.000315
     11.41025     12.03972      6.10593         0.000928      0.000843      0.000502
      5.31046      5.88125      6.82109        -0.000044     -0.000686     -0.000548
     13.47140     12.89792      8.27922         0.001261      0.000721     -0.000002
      3.24899      5.00810      4.65438         0.000193      0.000001     -0.000672
      7.24556     10.25170      1.81728        -0.000294     -0.000032      0.000277
     10.45967      4.17445      2.50761        -0.000233      0.000438     -0.000430
      9.33726     11.14801      3.95637         0.000329      0.000605      0.000765
      8.37382      3.33489      0.35802        -0.000446     -0.000224     -0.000213
      5.59070      6.18033     12.57718        -0.000344     -0.001110      0.000469
      8.03762     10.77512      8.15833         0.000246     -0.000510      0.000690
      3.92050      9.02083      3.90223        -0.000939     -0.000179     -0.000108
      8.68410      7.14094      4.76948         0.000376     -0.000246     -0.000503
     10.18610     15.20962      8.97033        -0.000268      0.001348     -0.000027
     10.70552      4.42061      8.28681        -0.000572     -0.000641      0.000245
     12.77987      8.89911      9.00690         0.000260      0.000977     -0.000048
      6.54409      2.70614      3.96037        -0.000386     -0.000225     -0.000157
 -----------------------------------------------------------------------------------
    total drift:                               -0.000150     -0.002083     -0.000196
```

Strain 2 reversed is ε₂ = −1%.

```
point 1
DAV:  32    -0.808106831991E+03   -0.17083E-05   -0.68004E-06 10440   0.171E-02
   1 F= -.80810683E+03 E0= -.80810683E+03  d E =-.715860E-47  mag=    35.9993
  in kB      -0.17443     4.48427    -0.20556     0.43048     0.42940     0.32934
  largest force 119.5 meV/Å
point 2
DAV:  14    -0.808122226807E+03   -0.49651E-07   -0.47306E-07  6960   0.589E-03
   1 F= -.80812223E+03 E0= -.80812223E+03  d E =-.296088E-36  mag=    36.0000
  in kB      -0.83632     0.75458    -1.06732     0.00315     0.07644     0.27329
  largest force 12.6 meV/Å
point 3
DAV:  14    -0.808122424376E+03   -0.22650E-07   -0.28506E-07  6375   0.545E-03
   1 F= -.80812242E+03 E0= -.80812242E+03  d E =-.822621E-33  mag=    36.0000
  in kB      -0.81136     1.02659    -1.02371     0.03086     0.10711     0.30513
  largest force 2.6 meV/Å
point 4
DAV:  14    -0.808122418740E+03   -0.36445E-07   -0.29005E-07  6240   0.416E-03
   1 F= -.80812242E+03 E0= -.80812242E+03  d E =-.144731E-30  mag=    36.0000
  in kB      -0.85391     1.19566    -1.04253     0.04031     0.10371     0.27026
  largest force 4.4 meV/Å
point 5
DAV:  14    -0.808122425778E+03   -0.67346E-07   -0.40295E-07  6240   0.593E-03
   1 F= -.80812243E+03 E0= -.80812243E+03  d E =-.995734E-30  mag=    36.0000
  in kB      -0.87302     1.14662    -1.07095     0.02916     0.08674     0.25421
  largest force 2.9 meV/Å
point 6
DAV:  14    -0.808122263661E+03   -0.53406E-08   -0.13100E-07  6240   0.355E-03
   1 F= -.80812226E+03 E0= -.80812226E+03  d E =-.821189E-29  mag=    36.0000
  in kB      -0.86358     0.84375    -1.10150     0.00327     0.06187     0.25007
  largest force 11.8 meV/Å
point 7
DAV:  14    -0.808122449466E+03   -0.12526E-06   -0.77315E-07  6645   0.904E-03
   1 F= -.80812245E+03 E0= -.80812245E+03  d E =-.447567E-28  mag=    36.0000
  in kB      -0.85877     1.06529    -1.06280     0.02569     0.08830     0.26319
  largest force 1.9 meV/Å
point 8
DAV:  14    -0.808122449786E+03   -0.15352E-08   -0.11911E-07  6240   0.318E-03
   1 F= -.80812245E+03 E0= -.80812245E+03  d E =-.113020E-27  mag=    36.0000
  in kB      -0.86189     1.06489    -1.06578     0.02695     0.08889     0.26341
  largest force 1.6 meV/Å
```

The last point's cell, positions and forces are:

```
  volume of cell :     1493.69
      direct lattice vectors                 reciprocal lattice vectors
     9.295843300  0.002125800  0.007625300     0.107593476 -0.036312618 -0.012445532
     4.208348300 12.463300000  0.017337000     0.000007579  0.080276997 -0.031619500
     3.207370000  5.081476600 12.901848200    -0.000063600 -0.000086411  0.077558120

 POSITION                                       TOTAL-FORCE (eV/Angst)
 -----------------------------------------------------------------------------------
      8.51945     12.52808     10.80700        -0.000521     -0.000065     -0.000181
     13.25463     14.36959     10.04111        -0.000079     -0.000584     -0.000326
      7.21942      8.42662     10.72368         0.000227     -0.000485     -0.000282
      6.03915     13.37682     12.89726        -0.000686     -0.000477     -0.000318
      5.17506     11.24508     10.05051         0.000057      0.000722     -0.000408
     10.56729      9.75355     11.49232         0.000215     -0.000433      0.000648
      7.29923     15.67564     10.79325        -0.000081     -0.000386     -0.000171
      6.45236     13.56102      7.92768        -0.000654     -0.000377     -0.000362
     11.77859      6.60796     11.50961         0.000297      0.000502      0.000538
      8.47490      5.29166     10.78736         0.000318      0.001392      0.000228
      6.08466      2.37289      0.69333        -0.000040      0.000291      0.000436
      9.69497      7.57045      8.62331         0.000496      0.000414      0.000729
     13.70079     10.90667      6.49600        -0.000488      0.000077      0.000214
      9.10637     12.68744      5.68010        -0.000251     -0.000046     -0.000366
      3.02746      6.66940      6.42545         0.000683     -0.000480      0.000443
     11.17880     11.70082      8.57458        -0.000504     -0.000536     -0.000562
     10.37687      9.56578      5.74534         0.000037      0.000238     -0.000041
      6.34651      7.99992      7.18881        -0.000003     -0.000843      0.000753
     12.43989     14.00938      6.46648        -0.000543     -0.001110     -0.000413
     11.60681     11.85986      3.60417        -0.000351     -0.000096     -0.000535
      7.61166      4.87677      7.24738         0.000400      0.000528      0.000770
      4.28705      3.55263      6.46703         0.000144      0.001416      0.000147
      5.11374      5.71518      9.30812         0.000234      0.000362     -0.000048
      5.54719      5.84046      4.35128        -0.000084      0.000304      0.000301
      9.53031      9.15344      2.18927        -0.000509     -0.000529     -0.000623
      4.94343     10.94976      1.41152         0.000106     -0.000339     -0.000286
      8.19383      5.02133      2.12736         0.000759      0.000311     -0.000150
      7.03704     10.01495      4.29696        -0.000199     -0.000425     -0.000359
      6.17615      7.80362      1.43727        -0.000169      0.000227     -0.000374
     11.54057      6.30060      2.87790        -0.000010     -0.000616      0.000164
      8.29036     12.26122      2.14607        -0.000245     -0.000743     -0.000751
     10.64938     15.16148     12.22714        -0.000217     -0.000414     -0.000480
      3.46239      3.17653      2.89165         0.000166      0.000518      0.000341
      9.42350      1.88315      2.16404         0.000418      0.001233     -0.000011
     10.27160      3.98714      5.00283         0.000686      0.000539      0.000075
     10.67595      4.21314      0.03905         0.000258      0.000122     -0.000338
      4.44757      5.31359      0.40725         0.000428      0.000713      0.000239
      6.04620     13.24129      4.66639         0.000397      0.000935      0.000807
     11.17354     11.54570      0.37221        -0.000456      0.000619      0.000150
     12.28301     12.24362     12.52626         0.000173     -0.000265      0.000552
      6.25053     13.46223     10.41946         0.000076     -0.000305     -0.000453
      9.50338      7.52607     11.10789        -0.000239     -0.000290     -0.000569
      8.34878     14.27665     12.56739         0.000595      0.000102     -0.000448
      7.40151      6.64129      8.98325         0.000073      0.000216      0.000403
     11.40514     11.79623      6.09756         0.000217      0.000585      0.000506
      5.31626      5.77166      6.82798        -0.000770     -0.000373      0.000156
     13.46549     12.63791      8.27112         0.000406      0.000145      0.000556
      3.25612      4.91466      4.66073        -0.000526     -0.000391     -0.000062
      7.23690     10.03892      1.81126         0.000216     -0.000304     -0.000276
     10.46779      4.09707      2.51380        -0.000523     -0.000236      0.000052
      9.33204     10.91994      3.94648         0.000201     -0.000089     -0.000164
      8.38161      3.27442      0.36599         0.000016      0.000481     -0.000064
      5.59308      6.06285     12.56993        -0.000318      0.000537      0.000946
      8.05164     10.57885      8.14702         0.000132      0.000252     -0.000215
      3.93048      8.85922      3.89301        -0.000030     -0.000395     -0.000106
      8.67314      6.98180      4.78142         0.000155     -0.000142     -0.000312
     10.17818     14.90121      8.97492         0.000269      0.000086     -0.000201
     10.71043      4.34749      8.28745        -0.000867     -0.001357      0.000340
     12.77509      8.71007      9.01610         0.000614     -0.000235     -0.000435
      6.55061      2.66022      3.95466        -0.000104     -0.000509      0.000197
 -----------------------------------------------------------------------------------
    total drift:                               -0.000827      0.002867      0.003105
```

Strain 3 is ε₃ = 1%.

```
point 1
DAV:  33    -0.808104387176E+03    0.16451E-05   -0.24245E-05 11895   0.230E-02
   1 F= -.80810439E+03 E0= -.80810439E+03  d E =-.135165E-56  mag=    35.9994
  in kB      -4.83842    -5.04631   -10.14040     0.15441    -0.01817    -0.28909
  largest force 108.4 meV/Å
point 2
DAV:  14    -0.808123885900E+03   -0.86671E-07   -0.71237E-07  6960   0.780E-03
   1 F= -.80812389E+03 E0= -.80812389E+03  d E =-.505464E-32  mag=    36.0000
  in kB      -5.14135    -4.18173    -5.17700    -0.22599     0.19943    -0.36096
  largest force 23.7 meV/Å
point 3
DAV:  14    -0.808124663740E+03   -0.37755E-07   -0.28276E-07  6285   0.424E-03
   1 F= -.80812466E+03 E0= -.80812466E+03  d E =-.192431E-29  mag=    36.0000
  in kB      -4.93992    -4.23283    -5.94334    -0.15654     0.16290    -0.31764
  largest force 2.4 meV/Å
point 4
DAV:  14    -0.808124652789E+03   -0.17630E-07   -0.16301E-07  6240   0.372E-03
   1 F= -.80812465E+03 E0= -.80812465E+03  d E =-.277213E-28  mag=    36.0000
  in kB      -4.98893    -4.24775    -5.94140    -0.16119     0.16992    -0.32385
  largest force 2.2 meV/Å
point 5
DAV:  14    -0.808124664817E+03    0.11001E-07   -0.51828E-07  6240   0.620E-03
   1 F= -.80812466E+03 E0= -.80812466E+03  d E =-.899180E-28  mag=    36.0000
  in kB      -4.98551    -4.25163    -5.93625    -0.16120     0.16601    -0.32577
  largest force 2.6 meV/Å
point 6
DAV:  14    -0.808124668020E+03   -0.35019E-07   -0.35103E-07  6240   0.570E-03
   1 F= -.80812467E+03 E0= -.80812467E+03  d E =-.238013E-27  mag=    36.0000
  in kB      -4.97044    -4.24463    -5.95754    -0.15848     0.16132    -0.32835
  largest force 2.0 meV/Å
point 7
DAV:  14    -0.808124668234E+03   -0.33106E-08   -0.48686E-08  6240   0.205E-03
   1 F= -.80812467E+03 E0= -.80812467E+03  d E =-.459529E-27  mag=    36.0000
  in kB      -4.97082    -4.24482    -5.95808    -0.15851     0.16144    -0.32834
  largest force 0.9 meV/Å
```

The last point's cell, positions and forces are:

```
  volume of cell :     1523.87
      direct lattice vectors                 reciprocal lattice vectors
     9.295843300  0.002147300  0.007701600     0.107593476 -0.035949492 -0.012322309
     4.208348300 12.589191900  0.017510400     0.000007579  0.079474227 -0.031306435
     3.207370000  5.132804600 13.030866700    -0.000063601 -0.000085547  0.076790218

 POSITION                                       TOTAL-FORCE (eV/Angst)
 -----------------------------------------------------------------------------------
      8.51654     12.67003     10.92056         0.000409     -0.000303     -0.000278
     13.24226     14.50277     10.12051         0.000240      0.000303      0.000020
      7.22236      8.49619     10.82032        -0.000611     -0.000033      0.000077
      6.02602     13.51209     13.00220         0.000172     -0.000099      0.000134
      5.16212     11.37531     10.14238         0.000066     -0.000152      0.000120
     10.57746      9.83756     11.61481         0.000078      0.000367     -0.000507
      7.28863     15.81821     10.90417         0.000089      0.000183     -0.000492
      6.44967     13.69375      8.02307         0.000024     -0.000004     -0.000502
     11.79273      6.69448     11.63960        -0.000133     -0.000064     -0.000172
      8.48903      5.36123     10.88812        -0.000555     -0.000023      0.000379
      6.08648      2.40327      0.68350        -0.000663      0.000226      0.000542
      9.71030      7.64585      8.73181         0.000078      0.000257      0.000597
     13.69552     11.02974      6.56949         0.000319     -0.000057     -0.000463
      9.09226     12.80147      5.71998        -0.000191      0.000327      0.000044
      3.03074      6.72046      6.48405        -0.000390     -0.000036      0.000088
     11.16514     11.82508      8.63647         0.000233     -0.000263     -0.000362
     10.36396      9.67949      5.79471         0.000186     -0.000523      0.000025
      6.35783      8.06377      7.26829        -0.000379     -0.000163     -0.000101
     12.42872     14.13633      6.53348         0.000576      0.000061     -0.000242
     11.60399     11.97730      3.65646         0.000378     -0.000132     -0.000594
      7.62541      4.94046      7.33616        -0.000471      0.000059      0.000247
      4.29759      3.60209      6.53164        -0.000686     -0.000007      0.000481
      5.11887      5.77759      9.38870        -0.000460      0.000280     -0.000109
      5.55964      5.89284      4.42067        -0.000374     -0.000033      0.000402
      9.52903      9.26112      2.22087         0.000387      0.000215     -0.000150
      4.93046     11.04261      1.40873         0.000143     -0.000301     -0.000053
      8.19648      5.05691      2.14256        -0.000407      0.000031     -0.000079
      7.02477     10.11672      4.31412        -0.000004     -0.000364     -0.000086
      6.16737      7.89807      1.44258        -0.000016      0.000051      0.000163
     11.55236      6.34622      2.91750         0.000362      0.000326      0.000042
      8.28075     12.36981      2.16921         0.000410      0.000063     -0.000543
     10.64684     15.31010     12.36335         0.000376      0.000011     -0.000013
      3.47413      3.21992      2.94298        -0.000371      0.000120      0.000414
      9.43144      1.91764      2.18074        -0.000267      0.000460      0.000439
     10.27269      4.03187      5.03936        -0.000311      0.000091      0.000377
     10.69145      4.25077      0.06535        -0.000408     -0.000052      0.000592
      4.45539      5.37156      0.39376        -0.000102      0.000535      0.000153
      6.03662     13.39008      4.72317         0.000245      0.000211      0.000260
     11.16996     11.67891      0.38432        -0.000035     -0.000258      0.000307
     12.27664     12.36287     12.66781         0.000065     -0.000085      0.000177
      6.24102     13.59784     10.52017         0.000382      0.000201     -0.000402
      9.51296      7.60357     11.22074        -0.000056      0.000090     -0.000473
      8.34023     14.41973     12.68860         0.000539     -0.000183     -0.000522
      7.41230      6.70870      9.07480        -0.000328     -0.000298      0.000470
     11.39499     11.91619      6.15522         0.000101     -0.000306      0.000114
      5.32483      5.82857      6.90198        -0.000033     -0.000024     -0.000063
     13.45593     12.76601      8.34913         0.000349      0.000196     -0.000237
      3.26458      4.96229      4.71421        -0.000041      0.000200      0.000669
      7.22947     10.14016      1.82442         0.000361     -0.000074     -0.000148
     10.47626      4.13727      2.54451        -0.000409      0.000096      0.000272
      9.32255     11.03142      3.98239         0.000627     -0.000298     -0.000379
      8.39004      3.30962      0.37280        -0.000289      0.000229      0.000159
      5.60138      6.11409     12.68890         0.000006     -0.000169     -0.000146
      8.04309     10.68285      8.24000         0.000151     -0.000688      0.000081
      3.92277      8.94461      3.94229         0.000497     -0.000070     -0.000355
      8.68061      7.05446      4.81789        -0.000475     -0.000200     -0.000191
     10.17365     15.06578      9.07391         0.000220     -0.000159     -0.000042
     10.71489      4.37440      8.36338         0.000568      0.000495      0.000085
     12.78065      8.80095      9.09072        -0.000203     -0.000120     -0.000122
      6.55402      2.67408      3.98694         0.000031     -0.000140     -0.000106
 -----------------------------------------------------------------------------------
    total drift:                               -0.001978      0.001385     -0.000942
```

Strain 3 reversed is ε₃ = −1%.

```
point 1
DAV:  31    -0.808100550915E+03   -0.36266E-06   -0.14855E-05 11565   0.210E-02
   1 F= -.80810055E+03 E0= -.80810055E+03  d E =-.214621E-38  mag=    35.9993
  in kB      -0.39733    -0.27711     5.48046    -0.17971     0.05009     0.40137
  largest force 121.9 meV/Å
point 2
DAV:  14    -0.808121831800E+03   -0.36263E-07   -0.49454E-07  6960   0.611E-03
   1 F= -.80812183E+03 E0= -.80812183E+03  d E =-.216765E-27  mag=    36.0000
  in kB      -0.05919    -1.13487     0.29246     0.23874    -0.21017     0.37934
  largest force 12.4 meV/Å
point 3
DAV:  14    -0.808122122062E+03   -0.50313E-07   -0.56855E-07  6420   0.577E-03
   1 F= -.80812212E+03 E0= -.80812212E+03  d E =-.505736E-24  mag=    36.0000
  in kB      -0.19851    -1.10876     0.82053     0.20748    -0.15375     0.40831
  largest force 3.2 meV/Å
point 4
DAV:  14    -0.808121964858E+03   -0.63934E-07   -0.56345E-07  6240   0.507E-03
   1 F= -.80812196E+03 E0= -.80812196E+03  d E =-.384988E-22  mag=    36.0000
  in kB      -0.17683    -1.12681     0.99580     0.20588    -0.11631     0.45234
  largest force 3.0 meV/Å
point 5
DAV:  14    -0.808122045318E+03   -0.40309E-07   -0.50834E-07  6240   0.599E-03
   1 F= -.80812205E+03 E0= -.80812205E+03  d E =-.269450E-21  mag=    36.0000
  in kB      -0.16298    -1.12782     0.90063     0.20610    -0.13246     0.44038
  largest force 3.1 meV/Å
point 6
DAV:  14    -0.808122041198E+03   -0.62544E-07   -0.66730E-07  6285   0.783E-03
   1 F= -.80812204E+03 E0= -.80812204E+03  d E =-.117910E-20  mag=    36.0000
  in kB      -0.13028    -1.13633     0.82663     0.21346    -0.13654     0.44580
  largest force 3.1 meV/Å
point 7
DAV:  14    -0.808121737235E+03   -0.17972E-07   -0.16756E-07  6240   0.332E-03
   1 F= -.80812174E+03 E0= -.80812174E+03  d E =-.219585E-19  mag=    36.0000
  in kB      -0.08495    -1.13448     0.53871     0.23482    -0.17485     0.41936
  largest force 11.0 meV/Å
point 8
DAV:  14    -0.808122072315E+03   -0.13126E-07   -0.12766E-07  6240   0.296E-03
   1 F= -.80812207E+03 E0= -.80812207E+03  d E =-.675417E-19  mag=    36.0000
  in kB      -0.15603    -1.12341     0.80647     0.21464    -0.14687     0.42823
  largest force 2.6 meV/Å
point 9
DAV:  14    -0.808122096655E+03   -0.49280E-07   -0.47879E-07  6240   0.687E-03
   1 F= -.80812210E+03 E0= -.80812210E+03  d E =-.149897E-18  mag=    36.0000
  in kB      -0.19395    -1.10513     0.80337     0.21196    -0.16209     0.40373
  largest force 3.7 meV/Å
point 10
DAV:  14    -0.808122096935E+03   -0.30122E-08   -0.73394E-08  6240   0.260E-03
   1 F= -.80812210E+03 E0= -.80812210E+03  d E =-.232330E-18  mag=    36.0000
  in kB      -0.19436    -1.10544     0.80292     0.21198    -0.16190     0.40364
  largest force 4.0 meV/Å
```

The last point's cell, positions and forces are:

```
  volume of cell :     1493.69
      direct lattice vectors                 reciprocal lattice vectors
     9.295843300  0.002147300  0.007549000     0.107593476 -0.035949492 -0.012571245
     4.208348300 12.589191900  0.017163600     0.000007579  0.079474227 -0.031938889
     3.207370000  5.132804600 12.772829700    -0.000063600 -0.000085547  0.078341535

 POSITION                                       TOTAL-FORCE (eV/Angst)
 -----------------------------------------------------------------------------------
      8.53669     12.67135     10.70149        -0.000104     -0.000653     -0.000766
     13.27083     14.51418      9.95921         0.000144     -0.000250      0.000340
      7.20487      8.49453     10.61216         0.000589      0.000798      0.000171
      2.85591      8.39293      0.02699        -0.000638     -0.000943     -0.000872
      5.19761     11.37870      9.97373        -0.000448     -0.000100     -0.000456
     10.54150      9.82859     11.35669         0.000733      0.000243      0.000124
      7.30679     15.82692     10.68294        -0.000087     -0.000517     -0.000729
      6.46091     13.69557      7.83756        -0.000758      0.000362     -0.000535
     11.76464      6.67292     11.37817         0.000076      0.000483     -0.000458
      8.46599      5.35090     10.68073         0.000266      0.000409      0.000086
      6.07628      2.39347      0.69744         0.000291      0.000150     -0.000500
      9.67662      7.63019      8.50596        -0.000659      0.000304     -0.000253
     13.71416     11.02691      6.43707        -0.000243      0.000802      0.000090
      9.12268     12.81594      5.64244        -0.000725     -0.000015      0.000202
      3.01400      6.72313      6.35725         0.000205     -0.000211      0.000691
     11.19677     11.83349      8.52148         0.000435     -0.000478      0.000050
     10.39881      9.67996      5.70993         0.000013     -0.000336      0.000478
      6.32376      8.06114      7.09595         0.000571     -0.000246      0.000567
     12.45153     14.14012      6.39890         0.000314      0.000255      0.000150
     11.61559     11.97724      3.55887        -0.000881      0.000564      0.000102
      7.59660      4.92492      7.15438         0.000279      0.000504      0.000522
      4.27696      3.59690      6.40252        -0.000357      0.000810      0.000062
      5.10636      5.77132      9.22287         0.000178      0.000225     -0.000539
      5.52784      5.88501      4.27337        -0.000327      0.000197      0.000466
      9.54543      9.26243      2.17019        -0.000305     -0.000252     -0.000225
      4.95965     11.06281      1.41596        -0.000978     -0.000533     -0.000686
      8.17760      5.05917      2.10153         0.000778     -0.000257     -0.000373
      7.05612     10.12867      4.28506        -0.000597     -0.000946      0.000074
      6.20617      7.90558      1.43971        -0.000425     -0.000057     -0.000308
     11.51952      6.34588      2.82550         0.000614      0.000109      0.000491
      8.30004     12.37925      2.12625        -0.000512      0.000326      0.000326
     10.65678     15.32537     12.09366        -0.000738     -0.000606     -0.000810
      3.44416      3.20848      2.84437         0.000090      0.000333      0.000546
      9.41112      1.91222      2.14986         0.000159      0.000724      0.000332
     10.26113      4.03276      4.96352         0.001370      0.000089      0.000963
     13.86184      9.37218     12.78049        -0.000001      0.000567      0.000424
      4.45456      5.37975      0.40560        -0.000582      0.000653      0.000382
      6.05516     13.37454      4.61055         0.000876      0.000146      0.000201
     11.18155     11.65531      0.35578         0.000511     -0.000856     -0.000907
     12.27716     12.35639     12.39664         0.000116     -0.000096     -0.000495
      6.26642     13.60503     10.32409         0.001455      0.000227      0.001328
      9.48884      7.59142     10.98753        -0.002375     -0.001309     -0.000269
      8.36526     14.43101     12.45075         0.001200      0.000595      0.000946
      7.38768      6.70011      8.88194        -0.001266     -0.000791     -0.000717
     11.41975     11.92003      6.04683         0.001712      0.000429      0.001249
      5.30245      5.82292      6.74849        -0.000667      0.000887     -0.001233
     13.47988     12.77021      8.19979         0.002290      0.000767      0.001069
      3.24119      4.95919      4.60279        -0.001685      0.000806     -0.001295
      7.25263     10.15098      1.80199         0.002050      0.001489      0.000940
     10.45125      4.13330      2.48000        -0.001245     -0.000349     -0.001338
      9.34681     11.03642      3.91875         0.001232      0.000648      0.001732
      8.36614      3.29947      0.35339        -0.002814     -0.001652     -0.000232
      5.58504      6.13383     12.46099        -0.001993     -0.002742     -0.000909
      8.04276     10.67065      8.06219         0.001232      0.000624      0.003729
      3.92607      8.93355      3.85286         0.000320      0.001373     -0.001315
      8.67843      7.06814      4.73268         0.000626     -0.000094      0.000389
     10.18928     15.04775      8.87226         0.000509     -0.000473     -0.001358
     10.69817      4.39259      8.21386         0.000160     -0.000184     -0.000536
     12.77746      8.81048      8.92887        -0.000123     -0.001247     -0.000765
      6.53867      2.69096      3.93008         0.000142     -0.000704     -0.000340
 -----------------------------------------------------------------------------------
    total drift:                                0.003807      0.001304      0.001185
```

Strain 4 is ε₄ = 1.5%.

```
point 1
DAV:  32    -0.808113030466E+03    0.23069E-05   -0.13519E-05 12240   0.201E-02
   1 F= -.80811303E+03 E0= -.80811303E+03  d E =-.200517E-48  mag=    35.9972
  in kB      -2.56213    -3.28414    -2.67966    -0.35081    -3.74600     0.32517
  largest force 78.1 meV/Å
point 2
DAV:  14    -0.808128060185E+03   -0.14625E-07   -0.31156E-07  6960   0.518E-03
   1 F= -.80812806E+03 E0= -.80812806E+03  d E =-.405029E-35  mag=    36.0000
  in kB      -3.17628    -2.68234    -2.26194     0.01700    -1.19682    -0.18739
  largest force 18.9 meV/Å
point 3
DAV:  14    -0.808128560545E+03   -0.74418E-07   -0.55881E-07  6330   0.553E-03
   1 F= -.80812856E+03 E0= -.80812856E+03  d E =-.269800E-32  mag=    36.0000
  in kB      -3.07522    -2.81822    -2.42143    -0.01683    -1.58766    -0.13947
  largest force 2.2 meV/Å
point 4
DAV:   7    -0.808128523115E+03   -0.42270E-06   -0.84532E-06 11355   0.191E-02
   1 F= -.80812852E+03 E0= -.80812852E+03  d E =-.172686E-31  mag=    36.0000
  in kB      -3.10367    -2.81565    -2.44830    -0.03465    -1.62786    -0.15400
  largest force 4.2 meV/Å
point 5
DAV:  14    -0.808128548034E+03   -0.36562E-07   -0.51009E-07  6285   0.717E-03
   1 F= -.80812855E+03 E0= -.80812855E+03  d E =-.415680E-30  mag=    36.0000
  in kB      -3.08040    -2.80880    -2.41095    -0.03001    -1.60447    -0.13690
  largest force 3.6 meV/Å
point 6
DAV:  14    -0.808128549057E+03    0.33178E-08   -0.47938E-07  6240   0.818E-03
   1 F= -.80812855E+03 E0= -.80812855E+03  d E =-.144113E-28  mag=    36.0000
  in kB      -3.10894    -2.79067    -2.41269    -0.01828    -1.57697    -0.15568
  largest force 3.7 meV/Å
point 7
DAV:  14    -0.808128555602E+03   -0.27074E-07   -0.46100E-07  6240   0.637E-03
   1 F= -.80812856E+03 E0= -.80812856E+03  d E =-.403150E-27  mag=    36.0000
  in kB      -3.09672    -2.79993    -2.41243    -0.01512    -1.56881    -0.15010
  largest force 2.5 meV/Å
point 8
DAV:  14    -0.808128555858E+03   -0.47439E-08   -0.59387E-08  6240   0.226E-03
   1 F= -.80812856E+03 E0= -.80812856E+03  d E =-.184536E-25  mag=    36.0000
  in kB      -3.09645    -2.79974    -2.41231    -0.01522    -1.56884    -0.15006
  largest force 1.5 meV/Å
```

The last point's cell, positions and forces are:

```
  volume of cell :     1508.69
      direct lattice vectors                 reciprocal lattice vectors
     9.295843300  0.002204500  0.007641400     0.107593476 -0.035858168 -0.012176596
     4.208348300 12.589321900  0.111755900     0.000007579  0.079715857 -0.032217369
     3.207370000  5.229568500 12.940344200    -0.000063600 -0.000667271  0.077563124

 POSITION                                       TOTAL-FORCE (eV/Angst)
 -----------------------------------------------------------------------------------
      8.52510     12.75552     10.91514        -0.000249     -0.000224     -0.000496
     13.24500     14.57012     10.12966        -0.000554     -0.000277     -0.000438
      7.21579      8.56614     10.77291         0.000030      0.000185     -0.000035
      6.03651     13.60518     12.99499        -0.000219     -0.000310      0.000094
      5.17856     11.44681     10.14907        -0.000205     -0.000174     -0.000660
     10.56340      9.91885     11.55025         0.000129     -0.000519      0.000366
      7.28399     15.90065     10.89126         0.000146      0.000395      0.000035
      6.44734     13.75825      8.02411         0.000012      0.000019     -0.000075
     11.78744      6.77544     11.58203         0.000403      0.000474     -0.000165
      8.48970      5.43414     10.84714        -0.000153      0.000558     -0.000448
      6.08966      2.39740      0.71790        -0.000227      0.000147     -0.000008
      9.70159      7.70743      8.68419         0.000273      0.000103      0.000448
     13.70328     11.08444      6.58954         0.000219     -0.000123     -0.000179
      9.09637     12.84472      5.75699         0.000009     -0.000035      0.000508
      3.02468      6.76351      6.46432         0.000292     -0.000364      0.000258
     11.17440     11.88113      8.65946         0.000248     -0.000206     -0.000234
     10.37706      9.72158      5.83261         0.000020     -0.000134     -0.000290
      6.34648      8.11711      7.23474         0.000416      0.000142      0.000790
     12.42650     14.18702      6.55418        -0.000050     -0.000474      0.000686
     11.60117     12.01275      3.68890         0.000056     -0.000006     -0.000132
      7.62071      4.99263      7.30397         0.000111      0.000143     -0.000000
      4.30029      3.64796      6.51216        -0.000130      0.000369     -0.000393
      5.11905      5.83649      9.35644         0.000384      0.000355      0.000145
      5.55240      5.93214      4.39882        -0.000041     -0.000111      0.000355
      9.53660      9.29143      2.27003        -0.000312     -0.000458     -0.000309
      4.93173     11.05528      1.47253        -0.000312      0.000188      0.000071
      8.19071      5.06987      2.15015         0.000063     -0.000020      0.000291
      7.03277     10.14743      4.36905        -0.000255     -0.000189      0.000444
      6.18370      7.91300      1.51121        -0.000431      0.000063     -0.000578
     11.53934      6.37367      2.91147         0.000068     -0.000359      0.000721
      8.27457     12.39422      2.22363         0.000043      0.000017      0.000322
     10.64342     15.41710     12.33642        -0.000267      0.000213     -0.000248
      3.47186      3.24882      2.93701         0.000124     -0.000161     -0.000080
      9.43931      1.93269      2.20018        -0.000181      0.000246     -0.000258
     10.27539      4.06600      5.03838         0.000416      0.000272      0.000609
     10.68137      4.25395      0.07367        -0.000065     -0.000229      0.000107
      4.46059      5.37453      0.43750         0.000105     -0.000383     -0.001037
      6.05084     13.41597      4.77518         0.000099      0.000761      0.001225
     11.17762     11.66316      0.46654         0.000444      0.000442     -0.000352
     12.27123     12.45836     12.63135        -0.000074     -0.000821     -0.001220
      6.24733     13.67537     10.51711        -0.000585     -0.000685      0.000310
      9.50695      7.67930     11.16889         0.000738      0.000359      0.000237
      8.34508     14.51831     12.67211        -0.000526      0.000140      0.000659
      7.40719      6.76892      9.03592         0.000531      0.000130     -0.000462
     11.40044     11.96332      6.18269        -0.001110     -0.000778      0.000189
      5.32051      5.87786      6.87584         0.000502      0.000428     -0.000383
     13.46111     12.82719      8.36344        -0.000993      0.000217      0.000242
      3.26098      4.99879      4.70138         0.000058      0.000671     -0.000280
      7.23326     10.16123      1.88349        -0.000461     -0.000799     -0.000181
     10.47230      4.15839      2.54845         0.000049     -0.000153     -0.000174
      9.32631     11.06589      4.02765        -0.000162     -0.000379      0.000102
      8.38622      3.30700      0.39423         0.000815      0.000137      0.000004
      5.58538      6.22397     12.61143         0.000370      0.000721      0.000957
      8.03817     10.73997      8.24068         0.000395      0.000081      0.000081
      3.91871      8.97429      3.97302        -0.000439     -0.000032     -0.000798
      8.68499      7.09470      4.81944         0.000813      0.000086      0.000044
     10.18285     15.11642      9.09418        -0.000184     -0.000061     -0.000150
     10.70369      4.44853      8.31107        -0.000153      0.000298      0.000252
     12.78133      8.87213      9.06721         0.000192     -0.000129     -0.000189
      6.54556      2.71977      3.97009        -0.000236      0.000234     -0.000301
 -----------------------------------------------------------------------------------
    total drift:                               -0.000710     -0.001466      0.004469
```

Strain 4 reversed is ε₄ = −1.5%.

```
point 1
DAV:  33    -0.808112334693E+03    0.12469E-05   -0.33439E-06  9435   0.162E-02
   1 F= -.80811233E+03 E0= -.80811233E+03  d E =-.413704E-43  mag=    35.9990
  in kB      -2.80914    -2.09056    -2.51985     0.35248     3.80579    -0.21414
  largest force 84.7 meV/Å
point 2
DAV:  14    -0.808128129896E+03   -0.30937E-07   -0.45518E-07  6960   0.573E-03
   1 F= -.80812813E+03 E0= -.80812813E+03  d E =-.734759E-23  mag=    36.0000
  in kB      -2.09064    -2.69372    -2.88314    -0.09175     1.18994     0.31015
  largest force 14.7 meV/Å
point 3
DAV:  14    -0.808128462730E+03   -0.59932E-07   -0.62042E-07  6240   0.484E-03
   1 F= -.80812846E+03 E0= -.80812846E+03  d E =-.261933E-21  mag=    36.0000
  in kB      -2.24984    -2.67665    -2.95790    -0.03883     1.43201     0.17945
  largest force 4.3 meV/Å
point 4
DAV:  14    -0.808128358486E+03   -0.80181E-07   -0.70333E-07  6240   0.602E-03
   1 F= -.80812836E+03 E0= -.80812836E+03  d E =-.145886E-20  mag=    36.0000
  in kB      -2.33419    -2.62890    -2.94754    -0.01147     1.55672     0.12379
  largest force 5.1 meV/Å
point 5
DAV:  14    -0.808128399824E+03   -0.86206E-07   -0.95494E-07  6375   0.707E-03
   1 F= -.80812840E+03 E0= -.80812840E+03  d E =-.267014E-20  mag=    36.0000
  in kB      -2.29251    -2.63585    -2.90275    -0.01434     1.54477     0.15682
  largest force 5.4 meV/Å
point 6
DAV:  14    -0.808128478787E+03   -0.16706E-07   -0.16313E-07  6240   0.373E-03
   1 F= -.80812848E+03 E0= -.80812848E+03  d E =-.433773E-20  mag=    36.0000
  in kB      -2.19694    -2.66243    -2.88708    -0.04900     1.41659     0.22292
  largest force 4.8 meV/Å
point 7
DAV:  14    -0.808128495466E+03   -0.61082E-07   -0.51402E-07  6240   0.750E-03
   1 F= -.80812850E+03 E0= -.80812850E+03  d E =-.628380E-20  mag=    36.0000
  in kB      -2.25490    -2.65994    -2.91598    -0.02427     1.48719     0.18574
  largest force 4.4 meV/Å
point 8
DAV:  14    -0.808128441952E+03   -0.11751E-06   -0.11209E-06  6825   0.802E-03
   1 F= -.80812844E+03 E0= -.80812844E+03  d E =-.534078E-20  mag=    36.0000
  in kB      -2.25925    -2.65899    -2.90092     0.02309     1.60533     0.17550
  largest force 6.7 meV/Å
point 9
DAV:  14    -0.808128420630E+03   -0.10558E-06   -0.10057E-06  6915   0.101E-02
   1 F= -.80812842E+03 E0= -.80812842E+03  d E =-.491532E-20  mag=    36.0000
  in kB      -2.19841    -2.67783    -2.86192     0.02628     1.59700     0.22583
  largest force 4.9 meV/Å
point 10
DAV:  14    -0.808128421069E+03   -0.10084E-07   -0.95975E-08  6240   0.240E-03
   1 F= -.80812842E+03 E0= -.80812842E+03  d E =-.587910E-20  mag=    36.0000
  in kB      -2.19752    -2.67794    -2.86133     0.02653     1.59710     0.22621
  largest force 4.7 meV/Å
```

The last point's cell, positions and forces are:

```
  volume of cell :     1508.69
      direct lattice vectors                 reciprocal lattice vectors
     9.295843300  0.002090100  0.007609200     0.107593476 -0.036044861 -0.012715869
     4.208348300 12.589061900 -0.077081900     0.000007579  0.079241538 -0.031025188
     3.207370000  5.036040700 12.863352200    -0.000063601  0.000496166  0.077561841

 POSITION                                       TOTAL-FORCE (eV/Angst)
 -----------------------------------------------------------------------------------
      8.53044     12.58507     10.70878         0.000047      0.000145     -0.001830
     13.27051     14.44507      9.94988        -0.000222      0.001288      0.001228
      7.20762      8.42243     10.66101         0.001751      0.001250     -0.000092
      6.05299     13.43058     12.80674         0.001094      0.001213      0.000526
      5.18338     11.30567      9.96598        -0.001949      0.001883     -0.001362
     10.55273      9.74653     11.42122         0.002017      0.000191      0.001111
      7.31294     15.74359     10.69655         0.001090     -0.000998      0.002320
      6.46638     13.63048      7.83613         0.000191      0.000938      0.000637
     11.76614      6.59088     11.43686         0.000245     -0.000626     -0.003307
      8.46206      5.27661     10.72353        -0.000876      0.001229     -0.004261
      6.07106      2.39875      0.66485         0.000550      0.001225     -0.000664
      9.68328      7.56783      8.55516        -0.001026     -0.000535     -0.000604
     13.70976     10.97275      6.41521        -0.000335     -0.000489      0.000026
      9.12187     12.77362      5.60460        -0.000299     -0.000654      0.002948
      3.01820      6.68174      6.37538        -0.000411      0.000223      0.002300
     11.19004     11.77610      8.49599         0.000078      0.001319      0.002198
     10.38792      9.63770      5.67119        -0.001151      0.002551     -0.000489
      6.33445      8.00855      7.12986         0.000905     -0.001045      0.002402
     12.45765     14.08937      6.37620         0.001003      0.000331      0.004381
     11.61988     11.94267      3.52419         0.000168     -0.001009      0.002719
      7.59869      4.87260      7.18704        -0.000428     -0.000287     -0.002057
      4.27237      3.55264      6.42103        -0.001899     -0.000737     -0.003127
      5.10259      5.71224      9.25442         0.000105      0.000786     -0.001130
      5.53442      5.84854      4.29500        -0.000082     -0.002570      0.000542
      9.53991      9.23329      2.12131        -0.001058     -0.001687     -0.001166
      4.95970     11.04962      1.35361         0.000238     -0.000327      0.000333
      8.18131      5.04671      2.09323         0.000615     -0.000069     -0.000237
      7.05006     10.09792      4.23107         0.000113      0.000282      0.001388
      6.19057      7.89059      1.37379        -0.001316      0.002084     -0.002599
     11.53132      6.32116      2.82998         0.002003     -0.001922      0.002113
      8.30655     12.35575      2.07205         0.000689     -0.000495      0.003045
     10.66103     15.21691     12.12117        -0.000459     -0.000348      0.000397
      3.44508      3.18268      2.84839         0.000009     -0.001084     -0.000016
      9.40286      1.89834      2.13115        -0.001583      0.000617     -0.004371
     10.25735      4.00109      4.96352         0.000721     -0.000850     -0.000002
     10.66204      4.23705     -0.00172        -0.000700     -0.000534     -0.002312
      4.44552      5.37599      0.36772         0.000053      0.000190     -0.000267
      6.04455     13.34981      4.55731         0.000137      0.000196      0.001102
     11.17423     11.67142      0.27616         0.000481     -0.000148     -0.001060
     12.28417     12.26161     12.43139         0.000163     -0.000452     -0.000924
      6.26259     13.52633     10.32746         0.000821     -0.000827     -0.000369
      9.49097      7.51458     11.04071        -0.000601     -0.000739     -0.000302
      8.36138     14.33148     12.46900         0.001193      0.000162      0.000328
      7.38989      6.63891      8.92161        -0.000046     -0.000236      0.000245
     11.41778     11.87291      6.01761         0.000403     -0.000398      0.000271
      5.30483      5.77509      6.77369        -0.000715      0.000198      0.000562
     13.47809     12.70827      8.18448         0.000238      0.000148      0.000090
      3.24345      4.92502      4.61401        -0.000950      0.000671     -0.000290
      7.25058     10.13003      1.74435         0.000217     -0.000109     -0.000279
     10.45368      4.11429      2.47443        -0.001158      0.000192     -0.000780
      9.34497     11.00262      3.87342         0.000904      0.000371      0.001375
      8.36746      3.30183      0.33206        -0.001182     -0.000152      0.000043
      5.59710      6.01849     12.53671        -0.001291      0.000451     -0.000988
      8.05079     10.61377      8.06257         0.001484     -0.000228      0.000296
      3.93296      8.90522      3.82216         0.000136      0.000563     -0.000931
      8.67256      7.02814      4.73252        -0.000476      0.000359      0.001457
     10.18183     14.99670      8.85169        -0.000147     -0.000509     -0.000731
     10.70978      4.31762      8.26368         0.000469     -0.000528     -0.000236
     12.77381      8.73787      8.95634        -0.000266      0.000201     -0.000357
      6.54770      2.64486      3.94470         0.000293     -0.000666      0.000759
 -----------------------------------------------------------------------------------
    total drift:                               -0.000340     -0.001563     -0.000879
```

Strain 5 is ε₅ = 1.5%.

```
point 1
DAV:  36    -0.808116363530E+03   -0.16912E-06   -0.78007E-06 10185   0.149E-02
   1 F= -.80811636E+03 E0= -.80811636E+03  d E =-.133303E-57  mag=    36.0005
  in kB      -3.05618    -3.12330    -3.10977     0.15312     0.27149    -3.43439
  largest force 47.8 meV/Å
point 2
DAV:  12    -0.808122622701E+03   -0.12282E-05   -0.24933E-05 14550   0.258E-02
   1 F= -.80812262E+03 E0= -.80812262E+03  d E =-.118505E-49  mag=    36.0000
  in kB      -2.76150    -3.06505    -3.21431    -0.46507    -0.20205    -2.37009
  largest force 10.3 meV/Å
point 3
DAV:  14    -0.808122809566E+03   -0.84423E-07   -0.89594E-07  6825   0.990E-03
   1 F= -.80812281E+03 E0= -.80812281E+03  d E =-.707868E-41  mag=    36.0000
  in kB      -2.89129    -3.02166    -3.25377    -0.39362    -0.17284    -2.56477
  largest force 4.2 meV/Å
point 4
DAV:  14    -0.808122869486E+03   -0.18124E-07   -0.20770E-07  6240   0.340E-03
   1 F= -.80812287E+03 E0= -.80812287E+03  d E =-.942487E-37  mag=    36.0000
  in kB      -2.79898    -3.06504    -3.15291    -0.33936    -0.08830    -2.53270
  largest force 2.9 meV/Å
point 5
DAV:  14    -0.808122888258E+03    0.92376E-07   -0.13321E-06  6240   0.126E-02
   1 F= -.80812289E+03 E0= -.80812289E+03  d E =-.346399E-35  mag=    36.0000
  in kB      -2.80432    -3.04875    -3.18030    -0.37535    -0.12574    -2.50533
  largest force 4.6 meV/Å
point 6
DAV:  28    -0.808043847595E+03    0.36137E-06   -0.12522E-05  9030   0.136E-02
   1 F= -.80804385E+03 E0= -.80804385E+03  d E =-.131746E-33  mag=    36.0000
  in kB      -2.97477    -2.09543    -4.36899    -2.46023    -2.21792    -1.14072
  largest force 161.9 meV/Å
point 7
DAV:  14    -0.808122825729E+03   -0.34473E-07   -0.32203E-07  6600   0.523E-03
   1 F= -.80812283E+03 E0= -.80812283E+03  d E =-.277102E-32  mag=    36.0000
  in kB      -2.83179    -3.02719    -3.23144    -0.42479    -0.18256    -2.48189
  largest force 4.7 meV/Å
point 8
DAV:  14    -0.808122869272E+03   -0.33237E-07   -0.41544E-07  6240   0.608E-03
   1 F= -.80812287E+03 E0= -.80812287E+03  d E =-.562632E-32  mag=    36.0000
  in kB      -2.82504    -3.03739    -3.21337    -0.40123    -0.15832    -2.49925
  largest force 3.3 meV/Å
point 9
DAV:  14    -0.808122869032E+03   -0.34146E-07   -0.33951E-07  7320   0.593E-03
   1 F= -.80812287E+03 E0= -.80812287E+03  d E =-.628558E-48  mag=    36.0000
  in kB      -2.80439    -3.07059    -3.15826    -0.33901    -0.08826    -2.53225
  largest force 3.0 meV/Å
point 10
DAV:  14    -0.808122876065E+03   -0.96632E-07   -0.98239E-07  6960   0.966E-03
   1 F= -.80812288E+03 E0= -.80812288E+03  d E =-.228375E-43  mag=    36.0000
  in kB      -2.82359    -3.04338    -3.19235    -0.37564    -0.13344    -2.51968
  largest force 4.3 meV/Å
point 11
DAV:  14    -0.808122876530E+03   -0.10266E-07   -0.11274E-07  6330   0.308E-03
   1 F= -.80812288E+03 E0= -.80812288E+03  d E =-.994683E-41  mag=    36.0000
  in kB      -2.82413    -3.04418    -3.19274    -0.37555    -0.13341    -2.51873
  largest force 2.5 meV/Å
```

The last point's cell, positions and forces are:

```
  volume of cell :     1508.69
      direct lattice vectors                 reciprocal lattice vectors
     9.295900500  0.002147300  0.077344100     0.107692875 -0.035949492 -0.013253229
     4.208478300 12.589191900  0.048899600     0.000244739  0.079474227 -0.031621335
     3.304133900  5.132804600 12.925903500    -0.000645322 -0.000085547  0.077562960

 POSITION                                       TOTAL-FORCE (eV/Angst)
 -----------------------------------------------------------------------------------
      8.59615     12.66720     10.85773        -0.000445     -0.001142     -0.000837
     13.32299     14.49997     10.13531        -0.000159      0.000791     -0.000662
      7.30795      8.49744     10.78904         0.000163      0.000269     -0.000445
      6.12626     13.50996     12.93811        -0.000181     -0.000685     -0.000973
      5.23768     11.37411     10.08130         0.000104     -0.001389      0.000113
     10.66043      9.83634     11.58375         0.000662      0.000303     -0.000484
      7.37092     15.81379     10.84114        -0.000187      0.000735     -0.000512
      6.50826     13.68834      7.96321        -0.000900      0.000296     -0.000486
     11.87477      6.68984     11.60422         0.000215      0.000287     -0.000235
      8.56616      5.36288     10.85545         0.000308      0.000930     -0.000467
      6.09420      2.40055      0.75226         0.000458      0.000398      0.000166
      9.77417      7.64491      8.70008         0.000027      0.000496      0.001191
     13.74006     11.02428      6.58755        -0.000218     -0.001183     -0.000056
      9.14058     12.80365      5.74551        -0.000498     -0.000879     -0.000327
      3.08493      6.72740      6.45992         0.000671      0.000417      0.000371
     11.22983     11.82168      8.65374        -0.000503     -0.000801      0.000292
     10.40610      9.67905      5.81253        -0.000190     -0.000605      0.000526
      6.41348      8.06385      7.24758        -0.000462     -0.000046      0.000075
     12.48526     14.12943      6.55063        -0.000184      0.001227      0.000303
     11.62791     11.97489      3.67834        -0.000871     -0.000650      0.000795
      7.67516      4.93852      7.30522        -0.000213      0.000681      0.001933
      4.34090      3.60848      6.50549         0.000267      0.000675      0.001514
      5.19038      5.77587      9.35904         0.001074      0.000818     -0.000019
      5.59258      5.89801      4.39621        -0.000273      0.000420      0.001168
      9.53968      9.26023      2.24852        -0.000160     -0.000713      0.000188
      4.94474     11.04522      1.44497        -0.000210     -0.000021     -0.000798
      8.21633      5.06475      2.19942         0.000147     -0.000084      0.000185
      7.05721     10.11398      4.34511        -0.000379     -0.000418      0.000682
      6.18220      7.89870      1.46874        -0.000215     -0.001094      0.000034
     11.57673      6.34928      2.97166         0.000269      0.000334      0.000666
      8.29614     12.36839      2.20485        -0.000121      0.000083     -0.000739
     10.73525     15.31680     12.29403        -0.000558     -0.000095     -0.000435
      3.48964      3.22198      2.92321         0.000357      0.000655      0.001274
      9.44272      1.92546      2.24592         0.000909      0.000204      0.000515
     10.31161      4.03970      5.09234         0.000692      0.000618      0.001548
     10.68857      4.25178      0.12360        -0.000028     -0.000676     -0.000061
      4.46000      5.37596      0.43472        -0.000483     -0.000508     -0.001043
      6.08427     13.38477      4.70523        -0.000580      0.000553      0.000904
     11.17819     11.66680      0.44844        -0.000007      0.000249     -0.001218
     12.36893     12.35967     12.62352        -0.000016     -0.000038     -0.000158
      6.32167     13.59490     10.45785        -0.000001      0.000048     -0.000121
      9.59546      7.60198     11.18765         0.000528     -0.000344     -0.001143
      8.43564     14.42028     12.62088         0.000204     -0.000231     -0.001189
      7.47943      6.70773      9.04518        -0.000244      0.000375      0.001116
     11.44256     11.91357      6.17450        -0.000843     -0.001834     -0.000267
      5.37599      5.83117      6.87590        -0.000186      0.000922      0.000176
     13.51909     12.76169      8.36410        -0.000588      0.000266      0.000068
      3.29979      4.96760      4.69278        -0.000420      0.000235      0.000538
      7.24246     10.14090      1.85708         0.000285     -0.000180     -0.000247
     10.49360      4.14269      2.60072         0.000228     -0.001051      0.000077
      9.35158     11.03045      4.00948         0.000823     -0.000090     -0.000409
      8.39127      3.31034      0.43829         0.000632     -0.000124     -0.000194
      5.68482      6.11890     12.62452        -0.000486      0.000976     -0.002226
      8.10296     10.67509      8.21481         0.000246     -0.000258     -0.000582
      3.95224      8.93890      3.92780         0.000118      0.000179     -0.000034
      8.71762      7.06414      4.83762        -0.000549     -0.000271      0.001119
     10.24976     15.05899      9.04226         0.000310     -0.001710     -0.000442
     10.76556      4.37824      8.37237         0.001264      0.000565      0.000675
     12.84839      8.80328      9.10976         0.000729      0.001243     -0.001299
      6.57576      2.68038      4.01467        -0.000327      0.000873     -0.000104
 -----------------------------------------------------------------------------------
    total drift:                               -0.003169      0.002016      0.004211
```

Strain 5 reversed is ε₅ = −1.5%.

```
point 1
DAV:  31    -0.808114176302E+03   -0.61943E-06   -0.46542E-06 10155   0.135E-02
   1 F= -.80811418E+03 E0= -.80811418E+03  d E =-.196681E-43  mag=    35.9992
  in kB      -2.13515    -2.29216    -2.09351    -0.18669    -0.26019     3.50603
  largest force 49.4 meV/Å
point 2
DAV:  14    -0.808120932310E+03   -0.34597E-07   -0.33933E-07  7005   0.508E-03
   1 F= -.80812093E+03 E0= -.80812093E+03  d E =-.513831E-21  mag=    36.0000
  in kB      -2.48827    -2.44143    -2.07336     0.43169     0.30086     2.42902
  largest force 8.4 meV/Å
point 3
DAV:  14    -0.808121063244E+03    0.22628E-07   -0.50107E-07  6375   0.591E-03
   1 F= -.80812106E+03 E0= -.80812106E+03  d E =-.769615E-19  mag=    36.0000
  in kB      -2.47872    -2.40250    -2.13411     0.35733     0.22073     2.52693
  largest force 3.2 meV/Å
point 4
DAV:   7    -0.808121015788E+03   -0.18106E-05   -0.17429E-05 12870   0.209E-02
   1 F= -.80812102E+03 E0= -.80812102E+03  d E =-.285295E-18  mag=    36.0000
  in kB      -2.47292    -2.40197    -2.15165     0.32713     0.18430     2.55494
  largest force 2.9 meV/Å
point 5
DAV:  14    -0.808121054807E+03   -0.56505E-07   -0.56139E-07  6240   0.581E-03
   1 F= -.80812105E+03 E0= -.80812105E+03  d E =-.168610E-17  mag=    36.0000
  in kB      -2.47485    -2.40283    -2.13373     0.34504     0.20847     2.53467
  largest force 3.6 meV/Å
point 6
DAV:  15    -0.808120605809E+03   -0.12878E-06   -0.32941E-06  7125   0.171E-02
   1 F= -.80812061E+03 E0= -.80812061E+03  d E =-.692148E-17  mag=    36.0000
  in kB      -2.52494    -2.44207    -2.08334     0.43361     0.31346     2.43030
  largest force 11.9 meV/Å
point 7
DAV:  14    -0.808121064956E+03   -0.12809E-05   -0.26516E-05 10740   0.172E-02
   1 F= -.80812106E+03 E0= -.80812106E+03  d E =-.190334E-16  mag=    36.0000
  in kB      -2.48531    -2.40443    -2.12622     0.35846     0.22268     2.52072
  largest force 3.3 meV/Å
point 8
DAV:  14    -0.808120956224E+03   -0.11476E-06   -0.10999E-06  6960   0.911E-03
   1 F= -.80812096E+03 E0= -.80812096E+03  d E =-.390222E-16  mag=    36.0000
  in kB      -2.50154    -2.41476    -2.12400     0.37980     0.24616     2.49409
  largest force 5.6 meV/Å
point 9
DAV:  14    -0.808121049985E+03   -0.92354E-07   -0.91081E-07  6915   0.847E-03
   1 F= -.80812105E+03 E0= -.80812105E+03  d E =-.106713E-43  mag=    36.0000
  in kB      -2.48054    -2.41321    -2.12919     0.36028     0.22420     2.52282
  largest force 2.6 meV/Å
point 10
DAV:  14    -0.808121050378E+03   -0.67303E-08   -0.73647E-08  6240   0.261E-03
   1 F= -.80812105E+03 E0= -.80812105E+03  d E =-.246393E-43  mag=    36.0000
  in kB      -2.48045    -2.41319    -2.12940     0.36015     0.22398     2.52273
  largest force 1.9 meV/Å
```

The last point's cell, positions and forces are:

```
  volume of cell :     1508.69
      direct lattice vectors                 reciprocal lattice vectors
     9.295786100  0.002147300 -0.062093500     0.107506182 -0.035949492 -0.011639236
     4.208218300 12.589191900 -0.014225600    -0.000229580  0.079474227 -0.031621222
     3.110606100  5.132804600 12.877792900     0.000518114 -0.000085547  0.077562006

 POSITION                                       TOTAL-FORCE (eV/Angst)
 -----------------------------------------------------------------------------------
      8.45938     12.67589     10.76727         0.000238     -0.000236     -0.001279
     13.19042     14.51516      9.94767         0.000044     -0.000328     -0.000385
      7.11708      8.49023     10.64434        -0.000179     -0.000061     -0.000741
      5.96297     13.52609     12.86631         0.000046     -0.000212     -0.000259
      5.12369     11.37945     10.03583        -0.000396     -0.000133     -0.000918
     10.45622      9.82905     11.38574         0.000366     -0.000621     -0.000370
      7.22372     15.83183     10.74908         0.000682     -0.000332     -0.000417
      6.40405     13.70261      7.89953         0.000422     -0.000253      0.000159
     11.68161      6.67736     11.41152         0.000166     -0.000283     -0.001350
      8.38765      5.34701     10.71283        -0.000445      0.000555     -0.001151
      6.06864      2.39373      0.62839        -0.000251     -0.000087      0.000232
      9.61151      7.63074      8.53702         0.000542     -0.000071     -0.000160
     13.67195     11.03521      6.41839         0.000094      0.000275      0.000444
      9.07488     12.81363      5.62029        -0.000157      0.000238      0.001162
      2.95863      6.71547      6.37884        -0.000413     -0.000053      0.000902
     11.13431     11.83587      8.50500        -0.000514     -0.000251      0.000390
     10.35890      9.68094      5.69354         0.000184      0.000185      0.000597
      6.26795      8.06132      7.11582         0.000118      0.000243      0.000956
     12.39595     14.14855      6.38337         0.000340     -0.000007      0.000933
     11.59091     11.98274      3.53768         0.000573      0.000250      0.000261
      7.54680      4.92754      7.18228        -0.000266      0.000251      0.000000
      4.23397      3.59026      6.42416        -0.000293      0.000668      0.000045
      5.03336      5.77063      9.24937        -0.000942      0.000171     -0.000268
      5.49530      5.88179      4.29507        -0.000059     -0.000436      0.000031
      9.53559      9.26605      2.14416         0.000074      0.000496     -0.000368
      4.94399     11.05951      1.38381         0.000684     -0.000240      0.000213
      8.15688      5.05165      2.04148         0.000172     -0.000539      0.000639
      7.02489     10.12942      4.25783        -0.000203      0.000410      0.001146
      6.19116      7.90566      1.41727         0.000210      0.000081     -0.000216
     11.49514      6.34462      2.76758         0.000044     -0.000647      0.000429
      8.28152     12.38257      2.09524         0.000351     -0.000051      0.000232
     10.56788     15.31984     12.16674         0.000464     -0.000005     -0.000819
      3.42937      3.20905      2.85907        -0.000217      0.000028     -0.000311
      9.40057      1.90478      2.08213         0.000177      0.000312      0.000085
     10.22269      4.02462      4.90605        -0.000588     -0.000031      0.001326
     10.65572      4.23958     -0.05487         0.000310     -0.000381     -0.000650
      4.44853      5.37579      0.36832        -0.000339     -0.000471     -0.001158
      6.01067     13.38044      4.62679        -0.000068      0.001015      0.001578
     11.17214     11.66650      0.29532         0.000379      0.000881     -0.001692
     12.18509     12.36023     12.43958         0.000503     -0.001052      0.000617
      6.18715     13.60768     10.38915        -0.000358      0.000132      0.000227
      9.40422      7.59110     11.02007        -0.000480      0.000161     -0.000349
      8.26975     14.43080     12.52205        -0.000877      0.000526      0.000561
      7.31923      6.69980      8.91018         0.000273     -0.000348      0.000421
     11.37397     11.92389      6.02888         0.000332     -0.000121      0.000216
      5.25079      5.82067      6.77115         0.000300     -0.000525     -0.000855
     13.41893     12.77481      8.18612         0.000235      0.000689      0.000447
      3.20598      4.95521      4.62019         0.000176     -0.000478     -0.000109
      7.23929     10.15090      1.77362         0.000096      0.000116      0.000143
     10.43379      4.12916      2.41902         0.000114      0.000191     -0.000930
      9.31798     11.03842      3.89478         0.000270      0.000166      0.000350
      8.36374      3.29844      0.28555        -0.000324      0.000059     -0.000014
      5.49813      6.12310     12.52367        -0.000282      0.000524     -0.000826
      7.98674     10.67783      8.09286        -0.000236     -0.000235      0.000675
      3.89813      8.94056      3.86818        -0.000092     -0.000171      0.000294
      8.64148      7.05936      4.71083        -0.000760     -0.000489     -0.000308
     10.11450     15.05713      8.90388        -0.000531      0.000094      0.000196
     10.64652      4.38504      8.20049         0.000096     -0.000024     -0.000048
     12.70717      8.80610      8.91155        -0.000072     -0.000149     -0.000130
      6.51760      2.68173      3.89965         0.000265      0.000605      0.000173
 -----------------------------------------------------------------------------------
    total drift:                                0.001075      0.000738     -0.004035
```

Strain 6 is ε₆ = 1.5%.

```
point 1
DAV:  31    -0.808113533549E+03    0.21107E-05   -0.24656E-05 13455   0.263E-02
   1 F= -.80811353E+03 E0= -.80811353E+03  d E =-.209012E-52  mag=    35.9992
  in kB      -2.75971    -3.24989    -2.40749    -3.79296    -0.34816     0.22507
  largest force 66.7 meV/Å
point 2
DAV:  14    -0.808127061128E+03   -0.45497E-07   -0.52936E-07  6960   0.685E-03
   1 F= -.80812706E+03 E0= -.80812706E+03  d E =-.440871E-35  mag=    36.0000
  in kB      -2.68306    -2.60346    -2.98766    -1.51721     0.02931    -0.39593
  largest force 13.5 meV/Å
point 3
DAV:  14    -0.808127475480E+03   -0.32938E-07   -0.39077E-07  6285   0.470E-03
   1 F= -.80812748E+03 E0= -.80812748E+03  d E =-.590103E-32  mag=    36.0000
  in kB      -2.79217    -2.74602    -2.91198    -1.81866    -0.01184    -0.32725
  largest force 3.4 meV/Å
point 4
DAV:   8    -0.808127436932E+03   -0.38370E-06   -0.35542E-06 10200   0.130E-02
   1 F= -.80812744E+03 E0= -.80812744E+03  d E =-.256480E-31  mag=    36.0000
  in kB      -2.78959    -2.75866    -2.89267    -1.87966    -0.03816    -0.31210
  largest force 4.9 meV/Å
point 5
DAV:  14    -0.808127438960E+03    0.43277E-07   -0.41834E-06  8250   0.136E-02
   1 F= -.80812744E+03 E0= -.80812744E+03  d E =-.165232E-30  mag=    36.0000
  in kB      -2.77631    -2.73772    -2.89964    -1.86217    -0.03416    -0.31778
  largest force 7.5 meV/Å
point 6
DAV:  14    -0.808127355931E+03   -0.65513E-07   -0.29546E-07  6240   0.572E-03
   1 F= -.80812736E+03 E0= -.80812736E+03  d E =-.178375E-29  mag=    36.0000
  in kB      -2.71607    -2.66918    -2.91776    -1.74891    -0.00114    -0.33968
  largest force 9.3 meV/Å
point 7
DAV:  14    -0.808127475475E+03   -0.65338E-08   -0.11294E-07  6240   0.294E-03
   1 F= -.80812748E+03 E0= -.80812748E+03  d E =-.969878E-29  mag=    36.0000
  in kB      -2.77539    -2.73209    -2.90185    -1.83144    -0.02028    -0.32559
  largest force 0.9 meV/Å
point 8
DAV:  14    -0.808127475530E+03   -0.34925E-08   -0.35116E-08  6240   0.170E-03
   1 F= -.80812748E+03 E0= -.80812748E+03  d E =-.192678E-28  mag=    36.0000
  in kB      -2.77503    -2.73191    -2.90144    -1.83160    -0.02031    -0.32560
  largest force 1.0 meV/Å
```

The last point's cell, positions and forces are:

```
  volume of cell :     1508.69
      direct lattice vectors                 reciprocal lattice vectors
     9.295859400  0.071866100  0.007625300     0.107869165 -0.036758511 -0.012445532
     4.302767200 12.620754500  0.017337000    -0.000588511  0.079478641 -0.031619500
     3.245866000  5.156859900 12.901848200    -0.000062962 -0.000085075  0.077558120

 POSITION                                       TOTAL-FORCE (eV/Angst)
 -----------------------------------------------------------------------------------
      8.62803     12.73282     10.80780        -0.000334      0.000317      0.000369
     13.35347     14.61541     10.03076         0.000169      0.000230      0.000293
      7.26989      8.55049     10.71892         0.000217     -0.000260     -0.000005
      6.15172     13.57240     12.89931         0.000157      0.000706      0.000237
      5.27705     11.42167     10.06053         0.000208      0.000485      0.000222
     10.61814      9.90724     11.48618        -0.000281     -0.000740     -0.000110
      7.39782     15.87490     10.78562        -0.000381     -0.000241     -0.000277
      6.54681     13.73790      7.92378         0.000132      0.000061      0.000152
     11.84172      6.76840     11.51441        -0.000022     -0.000318      0.000003
      8.53803      5.42167     10.79272         0.000342      0.000362      0.000305
      6.11053      2.44613      0.69543         0.000081      0.000194     -0.000314
      9.74569      7.70282      8.62098        -0.000120     -0.000394      0.000151
     13.79186     11.12560      6.50299        -0.000163     -0.000410     -0.000121
      9.18943     12.88034      5.67772        -0.000093      0.000175     -0.000139
      3.06778      6.74910      6.42104         0.000069     -0.000243     -0.000387
     11.27498     11.92039      8.57875        -0.000037      0.000013      0.000105
     10.46513      9.76040      5.75499        -0.000132      0.000070     -0.000278
      6.38940      8.10750      7.18278         0.000171      0.000017      0.000236
     12.52855     14.22667      6.45650        -0.000472     -0.000301     -0.000519
     11.68653     12.05855      3.60343        -0.000692     -0.000530     -0.000443
      7.66205      4.98615      7.25008        -0.000223     -0.000178     -0.000228
      4.33458      3.63605      6.47375         0.000133      0.000598      0.000371
      5.16703      5.81770      9.30890        -0.000006      0.000259      0.000085
      5.58417      5.92419      4.34795        -0.000105      0.000253     -0.000110
      9.61074      9.32922      2.19691        -0.000367     -0.000450      0.000061
      5.01449     11.09538      1.40459        -0.000028      0.000158     -0.000107
      8.21830      5.12073      2.12620         0.000150     -0.000106     -0.000239
      7.11810     10.18485      4.29985         0.000088      0.000029      0.000392
      6.25850      7.95323      1.44252         0.000199      0.000312      0.000221
     11.57213      6.42917      2.86937         0.000081     -0.000129      0.000138
      8.36287     12.43338      2.14316        -0.000160     -0.000116     -0.000510
     10.75711     15.39152     12.22570        -0.000177      0.000108     -0.000055
      3.49689      3.23629      2.89869         0.000174      0.000025      0.000075
      9.45717      1.98826      2.17360         0.000218      0.000192      0.000075
     10.31028      4.11302      5.00588         0.000416      0.000682      0.000113
     10.69665      4.32006      0.03681        -0.000237     -0.000368      0.000027
      4.48994      5.41693      0.40089         0.000179     -0.000523      0.000264
      6.14183     13.42527      4.67303         0.000120      0.000399      0.000229
     11.26055     11.75032      0.37782        -0.000022     -0.000015     -0.000270
     12.37277     12.44459     12.52794         0.000056     -0.000083      0.000586
      6.35232     13.65103     10.41792         0.000248      0.000061      0.000294
      9.56075      7.66642     11.10790        -0.000246     -0.000058      0.000014
      8.45907     14.48938     12.56572        -0.000041     -0.000518     -0.000030
      7.45350      6.75796      8.98206        -0.000029      0.000444     -0.000171
     11.49241     12.00367      6.09857         0.000173      0.000064      0.000212
      5.36181      5.86573      6.82745        -0.000191      0.000191      0.000041
     13.56140     12.87033      8.27059         0.000122     -0.000144     -0.000014
      3.29380      4.98483      4.66096        -0.000173      0.000240     -0.000307
      7.31275     10.20166      1.81181         0.000242     -0.000421      0.000445
     10.49880      4.21297      2.51484        -0.000173      0.000391      0.000167
      9.41295     11.10441      3.94945         0.000057     -0.000408      0.000259
      8.40466      3.36561      0.36768         0.000229      0.000161     -0.000116
      5.64332      6.16403     12.56557         0.000308      0.000018     -0.000804
      8.12889     10.72814      8.14988        -0.000169     -0.000265      0.000147
      3.99526      8.96138      3.89031        -0.000383     -0.000575     -0.000060
      8.72842      7.13507      4.78036         0.000483     -0.000018     -0.000156
     10.28994     15.13063      8.97972         0.000103      0.000069     -0.000246
     10.74634      4.46742      8.27888         0.000048      0.000154     -0.000052
     12.84181      8.90972      9.01374         0.000128      0.000050      0.000066
      6.57058      2.73212      3.95005        -0.000045      0.000326     -0.000284
 -----------------------------------------------------------------------------------
    total drift:                                0.001554      0.000969      0.000847
```

Strain 6 reversed is ε₆ = −1.5%.

```
point 1
DAV:  34    -0.808112693968E+03    0.76581E-06   -0.67679E-06  9825   0.237E-02
   1 F= -.80811269E+03 E0= -.80811269E+03  d E =-.367568E-36  mag=    35.9998
  in kB      -2.40209    -2.06821    -2.93393     3.84247     0.35930    -0.10942
  largest force 69.9 meV/Å
point 2
DAV:  14    -0.808126490206E+03   -0.40905E-07   -0.46736E-07  6960   0.636E-03
   1 F= -.80812649E+03 E0= -.80812649E+03  d E =-.282686E-23  mag=    36.0000
  in kB      -2.50340    -2.71675    -2.32485     1.55237    -0.08370     0.50593
  largest force 11.9 meV/Å
point 3
DAV:  14    -0.808126851949E+03    0.58557E-07   -0.81316E-07  6375   0.622E-03
   1 F= -.80812685E+03 E0= -.80812685E+03  d E =-.147685E-20  mag=    36.0000
  in kB      -2.55933    -2.66324    -2.34403     1.85525     0.00037     0.40585
  largest force 2.1 meV/Å
point 4
DAV:   8    -0.808126802092E+03   -0.18356E-06   -0.63995E-06 10230   0.155E-02
   1 F= -.80812680E+03 E0= -.80812680E+03  d E =-.515541E-20  mag=    36.0000
  in kB      -2.55002    -2.64327    -2.34083     1.89606     0.02211     0.40162
  largest force 4.8 meV/Å
point 5
DAV:  14    -0.808126845455E+03    0.62137E-08   -0.62530E-07  6240   0.744E-03
   1 F= -.80812685E+03 E0= -.80812685E+03  d E =-.246751E-19  mag=    36.0000
  in kB      -2.54963    -2.63983    -2.35622     1.86546    -0.00088     0.39947
  largest force 3.0 meV/Å
point 6
DAV:  14    -0.808126834951E+03   -0.14108E-07   -0.16711E-07  6240   0.340E-03
   1 F= -.80812683E+03 E0= -.80812683E+03  d E =-.196690E-18  mag=    36.0000
  in kB      -2.54024    -2.66253    -2.33954     1.80953    -0.01999     0.42233
  largest force 3.3 meV/Å
point 7
DAV:  14    -0.808126856986E+03   -0.52096E-07   -0.52818E-07  6240   0.679E-03
   1 F= -.80812686E+03 E0= -.80812686E+03  d E =-.431797E-18  mag=    36.0000
  in kB      -2.54696    -2.65404    -2.34737     1.83278    -0.01351     0.41140
  largest force 2.3 meV/Å
point 8
DAV:  14    -0.808126857350E+03   -0.72614E-08   -0.76667E-08  6240   0.253E-03
   1 F= -.80812686E+03 E0= -.80812686E+03  d E =-.784452E-18  mag=    36.0000
  in kB      -2.54722    -2.65393    -2.34804     1.83355    -0.01332     0.41119
  largest force 1.3 meV/Å
```

The last point's cell, positions and forces are:

```
  volume of cell :     1508.69
      direct lattice vectors                 reciprocal lattice vectors
     9.295827200 -0.067571500  0.007625300     0.107329892 -0.035144518 -0.012445533
     4.113929400 12.557629300  0.017337000     0.000603669  0.079478754 -0.031619500
     3.168874000  5.108749300 12.901848200    -0.000064246 -0.000086029  0.077558120

 POSITION                                       TOTAL-FORCE (eV/Angst)
 -----------------------------------------------------------------------------------
      8.42612     12.61084     10.81601         0.000173      0.000037     -0.000792
     13.15866     14.40059     10.05343        -0.000165      0.000311     -0.000138
      7.15629      8.43724     10.71328         0.000415     -0.000202     -0.000342
      5.93696     13.46281     12.90526        -0.000224     -0.000156     -0.000421
      5.08311     11.33229     10.05691        -0.000110      0.000007     -0.000551
     10.49993      9.75804     11.48328         0.000016      0.000107     -0.000894
      7.19522     15.77133     10.80629        -0.000380      0.000187     -0.000607
      6.36366     13.65358      7.93976        -0.000555      0.000263      0.000282
     11.71630      6.59905     11.49894         0.000518      0.000173     -0.000325
      8.41806      5.28832     10.77311         0.000433      0.000334     -0.000285
      6.05343      2.34777      0.68357         0.000463     -0.000054     -0.000439
      9.64105      7.57352      8.61528         0.000197      0.000398     -0.000018
     13.61858     10.93401      6.50461        -0.000066      0.000155      0.000364
      9.02422     12.73639      5.68944        -0.000194     -0.000221      0.000568
      2.97675      6.69264      6.41842         0.000148     -0.000055      0.000728
     11.08750     11.73686      8.58184        -0.000148     -0.000433     -0.000049
     10.29779      9.59963      5.75173        -0.000062     -0.000349      0.000853
      6.29262      8.01705      7.18047         0.000177      0.000076      0.000277
     12.35028     14.05149      6.48064        -0.000521     -0.000128      0.000500
     11.53167     11.89857      3.61480        -0.000138      0.000226      0.000519
      7.56148      4.87991      7.23693         0.000383     -0.000035      0.000577
      4.24216      3.56201      6.45442         0.000323      0.000170      0.000547
      5.05814      5.72864      9.29929         0.000241      0.000005     -0.000002
      5.50441      5.85523      4.34344         0.000168      0.000009      0.000845
      9.46391      9.19751      2.19549        -0.000106      0.000055      0.000051
      4.87355     11.00949      1.42407        -0.000164      0.000194     -0.000020
      8.15564      4.99363      2.11543         0.000394     -0.000036      0.000133
      6.96233     10.05903      4.30255        -0.000061     -0.000400      0.000669
      6.11470      7.85106      1.44217         0.000084     -0.000048      0.000165
     11.50015      6.26394      2.87112        -0.000033     -0.000188      0.000623
      8.21420     12.31785      2.15792        -0.000184     -0.000053      0.000088
     10.54506     15.24547     12.23434        -0.000466      0.000185     -0.000722
      3.42335      3.19485      2.88272         0.000285     -0.000255      0.000327
      9.38827      1.84103      2.15183         0.000221     -0.000053     -0.000043
     10.22480      3.95022      4.99272         0.000379      0.000041      0.000596
     10.64871      4.17117      0.03163         0.000107      0.000146     -0.000664
      4.41873      5.33306      0.39796        -0.000178     -0.000219     -0.000621
      5.95079     13.34193      4.66288        -0.000279     -0.000378      0.000158
     11.08974     11.58441      0.36522         0.000114      0.000719     -0.000193
     12.17983     12.27645     12.53677         0.000215     -0.000074     -0.000589
      6.15486     13.55229     10.42951         0.000074      0.000499      0.000509
      9.44074      7.52693     11.09829        -0.000753     -0.000280     -0.000218
      8.24532     14.36196     12.57713         0.001190     -0.000066     -0.000079
      7.34657      6.64938      8.97264        -0.000635      0.000428      0.000274
     11.32197     11.83351      6.10673        -0.000135      0.001054     -0.000324
      5.26645      5.78529      6.81951        -0.000787     -0.000612     -0.000884
     13.37466     12.66665      8.28128         0.000397      0.000297     -0.000111
      3.21279      4.93715      4.65200        -0.000578      0.000084     -0.000382
      7.16828     10.09062      1.81828         0.000648     -0.000178      0.000384
     10.42977      4.05806      2.50474        -0.000952     -0.000786      0.000004
      9.25527     10.96435      3.95524         0.000481      0.000936     -0.000553
      8.35187      3.24258      0.35501        -0.000778     -0.000746      0.000422
      5.54234      6.07920     12.58101         0.000098     -0.000382     -0.000234
      7.95793     10.62626      8.15777        -0.000249      0.000573      0.000189
      3.85340      8.91933      3.90672         0.000260     -0.000663     -0.000210
      8.63146      6.98658      4.76856         0.000432     -0.000057      0.000092
     10.07317     14.98332      8.96714        -0.000354     -0.000729     -0.000020
     10.66934      4.29832      8.29510         0.000011      0.000138     -0.000269
     12.71591      8.69959      9.00604         0.000258     -0.000054     -0.000013
      6.52402      2.63077      3.96306        -0.000043      0.000086      0.000266
 -----------------------------------------------------------------------------------
    total drift:                               -0.000876      0.000930     -0.005700
```

### From the stresses to their changes

With a finite basis, VASP's normal stresses carry an offset, which its energies don't, and which falls as one over the volume. It can be read from any strain that changes the volume, provided that both its cells settled and stayed in the same state. Between the two signs, Simpson's rule gives the work per volume as (σ₊ + 4σ₀ + σ₋)·ε/3, and the excess of that over the rise in energy per volume, divided by the change in relative volume, is the offset.

| strain | work (MPa) | rise in energy (MPa) | change in relative volume | offset (GPa) |
| --- | --- | --- | --- | --- |
| 1 | 5.34 | -0.28 | 0.020 | 0.281 |
| 2 | 5.41 | -0.10 | 0.020 | 0.276 |
| 3 | 5.31 | -0.27 | 0.020 | 0.279 |

Their median, 0.279 GPa, times the unstrained volume over the cell's own, is taken off every normal stress from here on. The values span 0.005 GPa. That leaves the unstrained cell with a stress of -0.010 -0.002 -0.010 -0.002 -0.005 0.000 GPa.

Strain 1. Less the offset, the relaxed stress is 0.303 0.164 0.224 0.028 0.015 0.009 GPa, and the opposite strain's -0.336 -0.186 -0.270 -0.035 -0.017 -0.007. Half their difference is 0.319 0.175 0.247 0.031 0.016 0.008 GPa. From the first points, with the atoms clamped, it is 0.771 0.243 0.224 -0.010 0.031 0.013 GPa. The atoms relaxed away from where the strain put them. Taking half the difference between the two signs, the root mean square and the largest shift of each element are, in mÅ: Cl 20.5 and 32.7; Rb 13.4 and 14.8; Tl 14.9 and 17.2; V 13.1 and 13.8; K 14.5 and 16.8.

Strain 2. Less the offset, the relaxed stress is 0.160 0.348 0.145 0.000 0.016 0.002 GPa, and the opposite strain's -0.196 -0.388 -0.175 -0.009 -0.026 -0.003. Half their difference is 0.178 0.368 0.160 0.005 0.021 0.002 GPa. From the first points, with the atoms clamped, it is 0.249 0.704 0.247 0.037 0.027 0.040 GPa. The atoms relaxed away from where the strain put them. Taking half the difference between the two signs, the root mean square and the largest shift of each element are, in mÅ: Cl 13.4 and 22.4; Rb 10.5 and 12.5; Tl 7.0 and 8.3; V 6.2 and 7.2; K 8.8 and 11.7.

Strain 3. Less the offset, the relaxed stress is 0.221 0.148 0.320 -0.016 0.033 0.016 GPa, and the opposite strain's -0.262 -0.171 -0.362 0.016 -0.040 -0.021. Half their difference is 0.242 0.160 0.341 -0.016 0.037 0.019 GPa. From the first points, with the atoms clamped, it is 0.225 0.241 0.784 0.003 0.035 -0.017 GPa. The atoms relaxed away from where the strain put them. Taking half the difference between the two signs, the root mean square and the largest shift of each element are, in mÅ: Cl 21.3 and 34.4; Rb 11.6 and 17.4; Tl 14.6 and 16.3; V 14.6 and 15.3; K 13.7 and 16.9.

Strain 4. Less the offset, the relaxed stress is 0.031 0.001 -0.038 0.157 0.015 0.002 GPa, and the opposite strain's -0.059 -0.011 0.007 -0.160 -0.023 -0.003. Half their difference is 0.045 0.006 -0.022 0.158 0.019 0.002 GPa. From the first points, with the atoms clamped, it is -0.012 0.060 0.008 0.378 -0.027 0.035 GPa. The atoms relaxed away from where the strain put them. Taking half the difference between the two signs, the root mean square and the largest shift of each element are, in mÅ: Cl 17.8 and 28.4; Rb 12.1 and 13.4; Tl 10.9 and 11.3; V 11.0 and 11.5; K 10.1 and 10.7.

Strain 5. Less the offset, the relaxed stress is 0.003 0.025 0.040 0.013 0.252 0.038 GPa, and the opposite strain's -0.031 -0.038 -0.066 -0.022 -0.252 -0.036. Half their difference is 0.017 0.032 0.053 0.018 0.252 0.037 GPa. From the first points, with the atoms clamped, it is 0.046 0.042 0.051 -0.027 0.347 -0.017 GPa. The atoms relaxed away from where the strain put them. Taking half the difference between the two signs, the root mean square and the largest shift of each element are, in mÅ: Cl 19.8 and 26.8; Rb 5.2 and 8.8; Tl 7.0 and 8.5; V 18.1 and 18.5; K 5.2 and 7.3.

Strain 6. Less the offset, the relaxed stress is -0.001 -0.006 0.011 0.002 0.033 0.183 GPa, and the opposite strain's -0.024 -0.014 -0.044 0.001 -0.041 -0.183. Half their difference is 0.011 0.004 0.028 0.000 0.037 0.183 GPa. From the first points, with the atoms clamped, it is 0.018 0.059 -0.026 0.035 -0.017 0.382 GPa. The atoms relaxed away from where the strain put them. Taking half the difference between the two signs, the root mean square and the largest shift of each element are, in mÅ: Cl 14.5 and 23.0; Rb 11.2 and 12.4; Tl 9.3 and 10.7; V 5.9 and 7.1; K 8.7 and 9.9.

### Checks

The energies give a second estimate of each strain's stiffness, ε·Cε/|ε|², which owes nothing to the stresses. It can be much noisier, since the number of plane waves changes in steps with the cell, and so is only a check against gross errors. The sag is the work done on a cell, by the trapezoid rule, less its rise in energy, as a mean over the two signs. It is near zero if the response is linear, and large if the atoms or electrons fell into another state.

| strain | stiffness from the stresses (GPa) | from the energies (GPa) | mean sag (meV/atom) | largest shift of an atom (mÅ) | largest stress that the fit misses (GPa) |
| --- | --- | --- | --- | --- | --- |
| 1 | 31.9 | 30.8 | 0.009 | 33.4 | 0.003 |
| 2 | 36.8 | 36.5 | 0.002 | 22.5 | 0.001 |
| 3 | 34.1 | 35.5 | -0.011 | 35.8 | 0.003 |
| 4 | 10.6 | 11.0 | -0.008 | 28.6 | 0.001 |
| 5 | 16.8 | 17.1 | -0.006 | 28.1 | 0.002 |
| 6 | 12.2 | 12.2 | 0.000 | 23.5 | 0.001 |

To test the k-mesh, strain 1's relaxed cells were calculated again on a 3×3×2 mesh, without relaxing further. Less the offset, the stress came out, in GPa, as:

```
strain 1          0.3025 0.1645 0.2240 0.0277 0.0144 0.0089
strain 1 reversed -0.3368 -0.1861 -0.2700 -0.0349 -0.0175 -0.0076
```

Divided by the strain's smallest component, 1%, the change in half their difference moves a constant by at most 0.04 GPa.

To test the strain's size, strain 6 was repeated at half of it.

For ε₆ = 0.75%, the points were:

```
point 1
DAV:  28    -0.808133125796E+03    0.26573E-05   -0.17141E-05 12150   0.248E-02
   1 F= -.80813313E+03 E0= -.80813313E+03  d E =-.601573E-69  mag=    36.0002
  in kB      -2.77419    -3.04766    -2.57987    -1.90391    -0.16601     0.12337
  largest force 35.4 meV/Å
point 2
DAV:  14    -0.808136393524E+03   -0.37289E-07   -0.39529E-07  7140   0.555E-03
   1 F= -.80813639E+03 E0= -.80813639E+03  d E =-.501505E-36  mag=    36.0000
  in kB      -2.69876    -2.72713    -2.83415    -0.76078     0.04008    -0.15924
  largest force 9.1 meV/Å
point 3
DAV:  14    -0.808136602912E+03   -0.35274E-07   -0.37126E-07  6600   0.413E-03
   1 F= -.80813660E+03 E0= -.80813660E+03  d E =-.954089E-29  mag=    36.0000
  in kB      -2.72648    -2.76689    -2.81044    -0.87531     0.02336    -0.13325
  largest force 2.8 meV/Å
point 4
DAV:  14    -0.808136434480E+03   -0.60609E-07   -0.70905E-07  6600   0.589E-03
   1 F= -.80813643E+03 E0= -.80813643E+03  d E =-.134044E-26  mag=    36.0000
  in kB      -2.76705    -2.77781    -2.80312    -0.99391    -0.01966    -0.13054
  largest force 4.6 meV/Å
point 5
DAV:  14    -0.808136588054E+03   -0.67012E-08   -0.12182E-06  6645   0.118E-02
   1 F= -.80813659E+03 E0= -.80813659E+03  d E =-.435407E-26  mag=    36.0000
  in kB      -2.75648    -2.76280    -2.82174    -0.93365    -0.00438    -0.14458
  largest force 2.5 meV/Å
point 6
DAV:  14    -0.808136561159E+03   -0.92987E-08   -0.96136E-08  6240   0.291E-03
   1 F= -.80813656E+03 E0= -.80813656E+03  d E =-.161938E-25  mag=    36.0000
  in kB      -2.77668    -2.74101    -2.84796    -0.89810    -0.00697    -0.16765
  largest force 3.7 meV/Å
point 7
DAV:  14    -0.808136608412E+03   -0.39981E-07   -0.59831E-07  6240   0.639E-03
   1 F= -.80813661E+03 E0= -.80813661E+03  d E =-.179103E-25  mag=    36.0000
  in kB      -2.75806    -2.75997    -2.82252    -0.91820    -0.00284    -0.14634
  largest force 2.8 meV/Å
point 8
DAV:  14    -0.808136587718E+03   -0.48196E-07   -0.54368E-07  6240   0.655E-03
   1 F= -.80813659E+03 E0= -.80813659E+03  d E =-.223859E-25  mag=    36.0000
  in kB      -2.77266    -2.75311    -2.84546    -0.93718    -0.00974    -0.15930
  largest force 3.8 meV/Å
point 9
DAV:  14    -0.808136595952E+03   -0.10185E-06   -0.10807E-06  6510   0.867E-03
   1 F= -.80813660E+03 E0= -.80813660E+03  d E =-.269276E-25  mag=    36.0000
  in kB      -2.75286    -2.75216    -2.83243    -0.90292     0.00550    -0.15137
  largest force 3.9 meV/Å
point 10
DAV:  14    -0.808136590168E+03   -0.50786E-08   -0.87062E-08  6240   0.268E-03
   1 F= -.80813659E+03 E0= -.80813659E+03  d E =-.295699E-25  mag=    36.0000
  in kB      -2.76326    -2.74964    -2.83966    -0.90464    -0.00652    -0.15647
  largest force 2.4 meV/Å
point 11
DAV:  14    -0.808136590218E+03   -0.35143E-08   -0.26108E-08  6240   0.165E-03
   1 F= -.80813659E+03 E0= -.80813659E+03  d E =-.324459E-25  mag=    36.0000
  in kB      -2.76289    -2.74945    -2.83930    -0.90467    -0.00647    -0.15655
  largest force 2.7 meV/Å
```

For ε₆ = −0.75%, the points were:

```
point 1
DAV:  33    -0.808133435834E+03    0.32708E-06   -0.52192E-06 10365   0.154E-02
   1 F= -.80813344E+03 E0= -.80813344E+03  d E =-.134002E-51  mag=    36.0002
  in kB      -2.57646    -2.44218    -2.82325     1.91709     0.19008    -0.03617
  largest force 34.3 meV/Å
point 2
DAV:  14    -0.808136854865E+03   -0.22999E-07   -0.22781E-07  6915   0.479E-03
   1 F= -.80813685E+03 E0= -.80813685E+03  d E =-.138440E-30  mag=    36.0000
  in kB      -2.59581    -2.75194    -2.49789     0.77738    -0.01549     0.28426
  largest force 6.6 meV/Å
point 3
DAV:  14    -0.808136967520E+03   -0.52925E-07   -0.50553E-07  6240   0.649E-03
   1 F= -.80813697E+03 E0= -.80813697E+03  d E =-.324328E-25  mag=    36.0000
  in kB      -2.63291    -2.73119    -2.53099     0.91420     0.00762     0.22981
  largest force 2.0 meV/Å
point 4
DAV:   7    -0.808136915017E+03   -0.50670E-06   -0.16630E-05 12915   0.221E-02
   1 F= -.80813692E+03 E0= -.80813692E+03  d E =-.456604E-24  mag=    36.0000
  in kB      -2.62874    -2.71882    -2.53898     0.96469     0.02667     0.21944
  largest force 3.6 meV/Å
point 5
DAV:  14    -0.808136945938E+03   -0.15367E-07   -0.45086E-07  6240   0.703E-03
   1 F= -.80813695E+03 E0= -.80813695E+03  d E =-.191401E-22  mag=    36.0000
  in kB      -2.63234    -2.71820    -2.54883     0.93218     0.01111     0.22073
  largest force 2.4 meV/Å
point 6
DAV:  14    -0.808136911314E+03   -0.15047E-07   -0.14965E-07  6240   0.343E-03
   1 F= -.80813691E+03 E0= -.80813691E+03  d E =-.935518E-21  mag=    36.0000
  in kB      -2.59537    -2.74631    -2.50818     0.87175     0.01181     0.26926
  largest force 3.6 meV/Å
point 7
DAV:  14    -0.808136964946E+03   -0.37311E-07   -0.94036E-07  6330   0.105E-02
   1 F= -.80813696E+03 E0= -.80813696E+03  d E =-.327170E-20  mag=    36.0000
  in kB      -2.61541    -2.73066    -2.52768     0.91619     0.01629     0.24182
  largest force 2.5 meV/Å
point 8
DAV:  14    -0.808136944064E+03   -0.17062E-07   -0.55274E-07  6240   0.691E-03
   1 F= -.80813694E+03 E0= -.80813694E+03  d E =-.580399E-20  mag=    36.0000
  in kB      -2.60140    -2.73547    -2.51587     0.93413     0.02256     0.24549
  largest force 2.8 meV/Å
point 9
DAV:  14    -0.808136955500E+03   -0.98102E-07   -0.10529E-06  6240   0.974E-03
   1 F= -.80813696E+03 E0= -.80813696E+03  d E =-.118994E-19  mag=    36.0000
  in kB      -2.60476    -2.73802    -2.51646     0.91276     0.01344     0.24836
  largest force 4.8 meV/Å
point 10
DAV:  14    -0.808136955945E+03   -0.80472E-08   -0.74529E-08  6240   0.238E-03
   1 F= -.80813696E+03 E0= -.80813696E+03  d E =-.186032E-19  mag=    36.0000
  in kB      -2.60479    -2.73803    -2.51630     0.91269     0.01345     0.24858
  largest force 1.6 meV/Å
```

Less the offset, the relaxed stress is -0.003 -0.004 0.005 0.001 0.016 0.090 GPa, and the opposite strain's -0.018 -0.005 -0.027 -0.001 -0.025 -0.091. Half their difference is 0.008 0.001 0.016 0.001 0.020 0.091 GPa. Doubled, that is 0.016 0.001 0.032 0.002 0.041 0.182 GPa, against the whole strain's 0.011 0.004 0.028 0.000 0.037 0.183. The difference has a part of 0.0021 GPa that is common to the three normal stresses, and at most 0.0049 GPa besides. The first is read as noise in the pressure, which any strain would have, and over a normal strain of 1% it is 0.21 GPa in a constant. The second holds noise as well as any curvature, and over the whole strain's smallest component, 1.5%, it is 0.32 GPa.

### The tensor

A least-squares fit of a tensor with the crystal's symmetry to all these stresses has 15 to spare. It leaves at most 0.31 GPa unexplained in a constant, and a standard deviation of 0.15 GPa. With the atoms relaxed it is, in GPa:

```
    31.9     17.7     24.4      3.0      1.3      0.8
    17.7     36.8     16.0      0.4      2.1      0.2
    24.4     16.0     34.1     -1.5      3.6      1.8
     3.0      0.4     -1.5     10.6      1.2      0.1
     1.3      2.1      3.6      1.2     16.8      2.5
     0.8      0.2      1.8      0.1      2.5     12.2
```

With the atoms clamped it is:

```
    77.1     24.6     22.4     -0.9      3.1      1.2
    24.6     70.4     24.4      3.9      2.7      4.0
    22.4     24.4     78.4      0.5      3.4     -1.7
    -0.9      3.9      0.5     25.2     -1.8      2.4
     3.1      2.7      3.4     -1.8     23.1     -1.1
     1.2      4.0     -1.7      2.4     -1.1     25.5
```

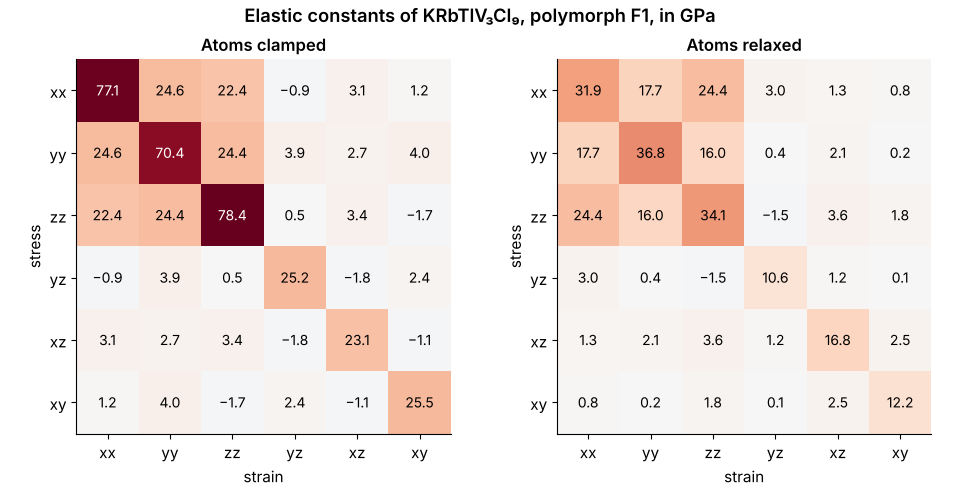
The elastic constants of polymorph F1 in GPa, with the atoms carried along by the strain (left) and after they relax (right). The atoms' own relaxation lowers the six diagonal constants by 27 to 59%.

The error bar of a constant is taken as the root of the summed squares of the fit's scatter, the change with the mesh and the change with the size of the strain, which is √(0.15² + 0.04² + 0.32²) = 0.36 GPa. A constant with an index of 1, 2 or 3 also has the noise in the pressure, which makes √(0.36² + 0.21²) = 0.41 GPa. It covers those alone, as far as the runs here test them. It leaves out the cutoff, the Fourier grids, the limit on forces, the stress left in the unstrained cell, the functional's error and the effect of temperature.

A crystal is mechanically stable if every strain costs energy, which needs all six eigenvalues to be positive in Kelvin's form, where each shear's row and column is multiplied by √2. They are 6.6, 20.7, 21.8, 23.5, 35.2 and 74.1 GPa. It is mechanically stable, since the tensor's least eigenvalue is 6.6 GPa, for a strain in the proportions ε₁ = 1, ε₂ = −0.12, ε₃ = −0.88, ε₄ = −0.63, ε₅ = 0.21. This tests uniform strains only. The atoms relax within each strained cell's own size and symmetry, so an unstable vibration need not show.

### A polycrystal's moduli

The compliance is the tensor's inverse. In 1/TPa it is:

```
   87.18   -17.24   -57.00   -33.88     9.88     1.65
  -17.24    37.76    -5.02     3.03    -2.82     1.64
  -57.00    -5.02    75.43    29.08   -12.42    -5.37
  -33.88     3.03    29.08   110.01   -11.90    -0.64
    9.88    -2.82   -12.42   -11.90    64.30   -11.53
    1.65     1.64    -5.37    -0.64   -11.53    84.85
```

Voigt's bound gives every grain the same strain. With A = C₁₁ + C₂₂ + C₃₃ = 102.8, B = C₁₂ + C₁₃ + C₂₃ = 58.1 and D = C₄₄ + C₅₅ + C₆₆ = 39.6 GPa, the bulk modulus is (A + 2B)/9 = 24.3 GPa and the shear modulus (A − B + 3D)/15 = 10.9 GPa. Reuss's bound gives every grain the same stress. The same sums of the compliance are A′ = 200.36, B′ = -79.27 and D′ = 259.16 per TPa, so the bulk modulus is 1/(A′ + 2B′) = 23.9 GPa and the shear modulus 15/(4A′ − 4B′ + 3D′) = 7.9 GPa.

Hill's means of the two bounds are K = 24.1 GPa and G = 9.4 GPa. Young's modulus is then 9KG/(3K + G) = 25.0 GPa, and Poisson's ratio (3K − 2G)/(6K + 2G) = 0.327. The universal index of anisotropy comes from the ratios of the bounds, as 5 × 10.899/7.911 + 24.327/23.908 − 6 = 1.91, where an isotropic solid has 0. The bounds are so far apart that the means are only a rough guide.

Pugh's ratio K/G is 2.56. The larger it is, the more easily the crystal shears for its resistance to compression.

### How it depends on direction

Written with four indices, C_ijkl is the entry of Voigt's matrix, and S_ijkl is that of the compliance above, halved for each of its two pairs of indices that is a shear. Along a unit vector n, Young's modulus is 1/(S_ijkl n_i n_j n_k n_l), and the linear compressibility, by which a pressure shortens that direction, is S_ijkk n_i n_j. The shear modulus and Poisson's ratio also depend on a second direction at right angles, so the table has their ranges. The squares of the three sound speeds are the eigenvalues of C_ijkl n_j n_l over the density. The directions are those of the conventional cell.

| direction | Young's modulus (GPa) | linear compressibility (1/TPa) | shear modulus (GPa) | Poisson's ratio | sound speeds (km/s) |
| --- | --- | --- | --- | --- | --- |
| [1 0 0] | 11.5 | 12.93 | 11.1 to 16.9 | 0.13 to 0.73 | 1.78, 2.24, 3.02 |
| [0 1 0] | 27.1 | 14.60 | 7.8 to 12.2 | 0.24 to 0.37 | 1.69, 1.90, 3.30 |
| [0 0 1] | 14.6 | 11.81 | 7.9 to 10.8 | 0.15 to 0.68 | 1.75, 1.76, 3.48 |
| [1 1 0] | 21.2 | 13.08 | 6.2 to 14.1 | -0.05 to 0.77 | 1.53, 2.02, 3.37 |
| [1 −1 0] | 28.9 | 15.85 | 6.8 to 11.6 | 0.23 to 0.31 | 1.58, 1.84, 3.26 |
| [1 0 1] | 43.8 | 10.16 | 3.3 to 10.5 | 0.10 to 0.45 | 0.97, 1.73, 3.88 |
| [1 0 −1] | 16.0 | 15.17 | 6.1 to 11.6 | 0.16 to 0.59 | 1.72, 1.82, 3.19 |
| [0 1 1] | 23.6 | 12.36 | 5.2 to 12.5 | 0.00 to 0.71 | 1.43, 1.91, 3.55 |
| [0 1 −1] | 22.8 | 14.92 | 7.0 to 12.7 | -0.08 to 0.74 | 1.59, 1.95, 3.24 |
| [1 1 1] | 37.3 | 11.23 | 3.9 to 11.2 | 0.14 to 0.44 | 1.20, 1.79, 3.75 |
| [1 1 −1] | 31.5 | 15.81 | 4.6 to 11.5 | 0.17 to 0.34 | 1.33, 1.83, 3.33 |
| [1 −1 1] | 30.2 | 12.75 | 4.8 to 12.5 | 0.19 to 0.43 | 1.41, 1.91, 3.49 |
| [1 −1 −1] | 16.8 | 14.33 | 7.3 to 15.0 | -0.03 to 0.79 | 1.60, 2.14, 3.18 |

Over all directions, given as Cartesian unit vectors, Young's modulus runs from 11.4 GPa along (1.00, 0.00, 0.04) to 43.9 GPa along (0.67, 0.32, 0.67), and the linear compressibility runs from 10.13 per TPa along (0.72, 0.25, 0.65) to 15.90 per TPa along (0.64, -0.62, -0.46). The shear modulus runs from 3.3 to 17.7 GPa, and Poisson's ratio from -0.08 to 0.80. For some directions of pull it widens sideways, with a negative Poisson's ratio.

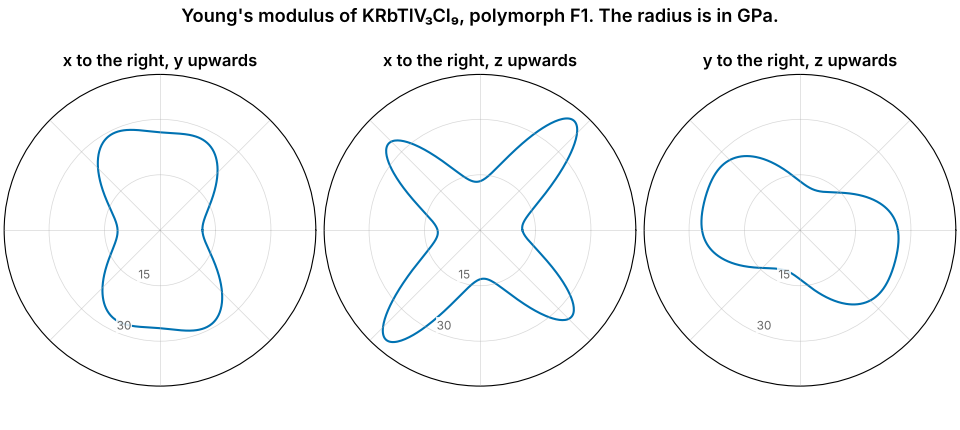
Young's modulus of polymorph F1 along each direction in the three Cartesian planes. An isotropic solid would give three equal circles. Over all directions, in these planes or not, it runs from 11.4 to 43.9 GPa.

### Sound and the Debye temperature

With the standard atomic masses, the cell's 3203.28 u in 1508.78 Å³ make a density ρ of 3.525 g/cm³. In a polycrystal the longitudinal speed is √((K + 4G/3)/ρ) = 3.225 km/s and the transverse √(G/ρ) = 1.633 km/s. With these as v_l and v_t, Debye's mean speed is v = [(2/v_t³ + 1/v_l³)/3]^(−1/3) = 1.831 km/s. Averaging the single crystal's own 1/v³ over directions gives 1.809 km/s instead. With 60 atoms in the cell, Debye's wave number is k_D = (6π² N/V)^(1/3) = 1.3304 per Å, and the Debye temperature is ħ k_D v/k_B = 186 K. It governs the lattice's heat capacity at low temperatures, and ignores the optical branches.

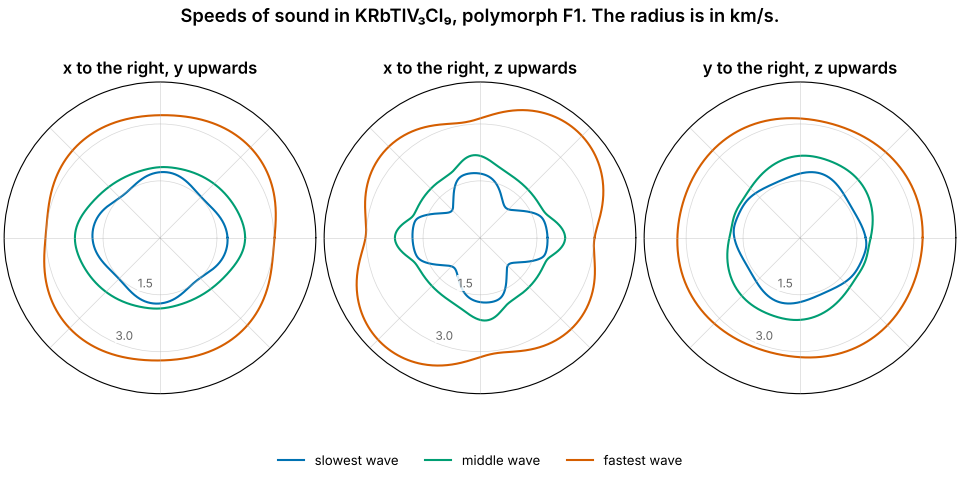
The phase speeds of the three sound waves of polymorph F1 along each direction in the three Cartesian planes. In these planes the slowest falls to 1.03 km/s, and the fastest reaches 3.80 km/s.

For error bars, the working above was repeated on 1,000 tensors. In each, every independent constant was shifted by a Gaussian draw with a standard deviation of 0.36 GPa. The noise in the pressure, 0.21 GPa, was drawn once for all the constants whose indices are both at most 3, and separately for each that has one such index. Half the range that holds the middle 68% of the results gives K = 24.1 ± 0.3 GPa, G = 9.4 ± 0.2 GPa, a Young's modulus of 25.0 ± 0.5 GPa, a Poisson's ratio of 0.327 ± 0.004, a longitudinal speed of 3.22 ± 0.02 km/s, a transverse speed of 1.63 ± 0.02 km/s and a Debye temperature of 186 ± 2 K. These leave out the uncertainty of Hill's mean itself, which the bounds put within ±0.2 GPa for K and ±1.5 GPa for G.

### Films

A film that is held to a substrate has an equal strain e in its plane and no stress on its faces. Its energy per volume is M e², where M is the plane's biaxial modulus, and its strain along the normal is proportional to e. The tensor gives these for the low-index planes:

| plane | biaxial modulus (GPa) | normal strain over e | energy at a misfit of 2% (meV/atom) |
| --- | --- | --- | --- |
| (1 0 0) | 27.6 | -1.22 | 1.7 |
| (0 1 0) | 43.1 | -0.90 | 2.7 |
| (0 0 1) | 26.7 | -1.22 | 1.7 |
| (1 1 0) | 33.0 | -1.09 | 2.1 |
| (1 0 1) | 32.0 | -1.03 | 2.0 |
| (1 0 −1) | 54.6 | -0.63 | 3.4 |
| (1 −1 0) | 40.1 | -0.94 | 2.5 |
| (0 1 1) | 35.2 | -1.01 | 2.2 |
| (0 1 −1) | 40.9 | -0.90 | 2.6 |
| (1 1 1) | 29.4 | -1.09 | 1.8 |
| (1 1 −1) | 51.4 | -0.71 | 3.2 |
| (1 −1 1) | 39.1 | -0.90 | 2.5 |
| (1 −1 −1) | 51.5 | -0.71 | 3.2 |

### How far to trust it

These are the constants of a perfect crystal at 0 K without vibrations. Warming usually softens a crystal, and pores soften a polycrystal much more. No error bar here covers the functional's own error. The cell has no centre of inversion, so a strain may polarise it. These constants are at zero electric field, and the sound speeds leave out the stiffening that such a polarisation would bring.

## The polymorphs of KRbTlV3Cl9 under pressure

Pressure favours the denser polymorph, since its free energy rises at a rate equal to its volume. All are counted from S1289, which has the lowest free energy at 300 K in the polymorphs' ranking, though it need not have the lowest static energy. To first order, one that lies ΔF above it and differs in volume by ΔV overtakes it at P = −ΔF/ΔV, where one GPa times one Å³ is 6.2415 meV. The static energy ΔE gives a second estimate, without vibrations or the orderings' entropy.

No new runs are needed for this. A static energy is that of the polymorph's lowest state, as it was relaxed for the ranking in r²SCAN+rVV10 without a U and with spins started parallel, with no spin–orbit coupling, and a volume is the mean over its states by their shares at 300 K. The free energies are those of the polymorphs' ranking, which adds the learned potential's harmonic vibrations and the orderings' entropy to DFT's energies. A relaxation settles a volume only roughly, so a ΔV within a chosen 0.5%, here 0.119 Å³/atom, is taken to leave the crossing unresolved.

| polymorph | volume (Å³/atom) | ΔV (Å³/atom) | ΔF at 300 K (meV/atom) | static ΔE (meV/atom) | crossing at 300 K (GPa) | static crossing (GPa) |
| --- | --- | --- | --- | --- | --- | --- |
| S1289 | 23.852 | 0.000 | 0.00 | 0.00 | — | — |
| F2 | 24.962 | +1.110 | +5.58 | +9.52 | none | none |
| F1 | 24.931 | +1.079 | +5.60 | +9.29 | none | none |
| F3 | 24.951 | +1.099 | +5.84 | +9.59 | none | none |
| S1264 | 24.923 | +1.071 | +9.69 | +11.58 | none | none |
| S1339 | 24.691 | +0.839 | +12.56 | +13.31 | none | none |
| S1386 | 23.532 | -0.320 | +14.68 | +14.67 | above 5.8 | above 5.8 |
| F4 | 23.835 | -0.017 | +21.06 | +27.07 | unresolved | unresolved |
| S1536 | 23.846 | -0.006 | +26.06 | +26.03 | unresolved | unresolved |

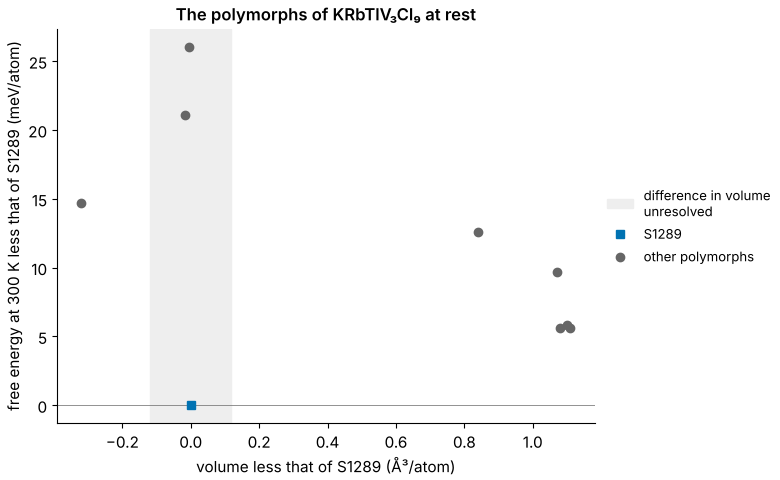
Each polymorph's free energy at 300 K against its static volume, both counted from those of S1289. Pressure favours the points to the left.

First order neglects that two polymorphs may compress differently, so it holds only at a pressure that is small beside the bulk modulus. That of S1289 is 29.0 GPa, and the order is followed to a fifth of it, 5.8 GPa. No polymorph that is more than 0.5% denser overtakes S1289 at 300 K up to 5.8 GPa. Allowing for a volume that is up to 0.119 Å³/atom smaller than calculated, S1386 might overtake S1289 below 5.8 GPa.

### Beyond first order

S1289 and F1 have equations of state, so each one's static enthalpy is its energy at rest plus the integral of V over P along its fitted Birch–Murnaghan curve. Their energies were calculated again for those runs, for their main orderings, with their own k-meshes and spin orders and in r²SCAN+rVV10 with a Hubbard U of 1 eV on V's d shell (fitted to HSE06's moment in polymorph F2), so the differences need not be those of the first table. VASP's energies of the unstrained cells, in eV, are:

```
S1289, 60 atoms, spins parallel, 36 μB in the cell
   1 F= -.80888533E+03 E0= -.80888533E+03  d E =-.669634-108  mag=    36.0000
F1, 60 atoms, spins parallel, 36 μB in the cell
   1 F= -.80814012E+03 E0= -.80814012E+03  d E =-.174203E-25  mag=    36.0000
```

With the fits, they give:

| polymorph | energy relative to S1289 (meV/atom) | volume (Å³/atom) | K (GPa) | K′ | fitted up to (GPa) |
| --- | --- | --- | --- | --- | --- |
| S1289 | 0.00 | 23.999 | 29.0 ± 0.4 | 6.31 | 3.00 |
| F1 | +12.42 | 25.146 | 24.01 ± 0.03 | 6.36 | 3.00 |

In meV per atom, the integrals and the enthalpies are:

|  | 0 GPa | 0.25 GPa | 0.5 GPa | 1 GPa | 2 GPa |
| --- | --- | --- | --- | --- | --- |
| integral for S1289 | 0.0 | 37.3 | 74.3 | 147.4 | 290.6 |
| integral for F1 | 0.0 | 39.0 | 77.7 | 154.0 | 302.9 |
| enthalpy of F1 relative to S1289 | 12.4 | 14.2 | 15.8 | 19.0 | 24.7 |

Without vibrations, F1 is above S1289 at every pressure from 0 to 3.00 GPa. Its thermal term is its ΔF less the static difference between the two main orderings in the polymorphs' ranking, 5.60 − 10.13 = -4.53 meV per atom, which puts it at +7.89 at 300 K and zero pressure. With that term held fixed, F1 is above S1289 at every pressure from 0 to 3.00 GPa.

HSE06+D4 puts F1's static energy below S1289's at zero pressure. Their order depends on the method, whose error no bar here covers, so these runs say more about how the difference changes with pressure than about its sign.

Both polymorphs have parallel spins in these runs. In the comparison of spin orders, opposed spins lower another ordering of F1 far more than they lower S1289, which could change which of the two is lower.

### How far to trust it

The thermal terms are the learned potential's and harmonic, which is poor for a polymorph with soft modes, and nothing here measures their error. The volumes are static ones at rest, so thermal expansion is left out. Only polymorphs that were calculated in DFT are compared, so a denser one that is high at rest would be missed, and so would decomposition into other compounds. The first-order comparison has no U, and only S1289 and F1 are compared with one here.
